# Simulated properties of YbUCr2Se6, polymorph F1

The nominal charges in YbUCr2Se6 are Yb +3, U +3, Cr +3 and Se -2. A structure search gave the polymorphs and their orderings their names. PET-MAD and PET-OMat are open learned potentials, and are named wherever they're used. Our DFT code, like VASP, is a plane-wave DFT code. These logs supplement a report on the compound, whose other calculations supply the inputs that aren't derived here.

F1-4, an ordering of polymorph F1, as calculated in r²SCAN+rVV10 with no U, in fractional coordinates:
P1; a 7.195, b 9.413, c 19.247, α 90.0, β 89.9, γ 90.0
Yb 0.384 0.001 0.272
Yb 0.115 0.498 0.435
Yb 0.886 0.999 0.400
Yb 0.383 0.000 0.598
Yb 0.614 0.500 0.563
Yb 0.620 0.499 0.895
U 0.875 0.999 0.730
U 0.126 0.500 0.102
U 0.875 0.000 0.065
U 0.625 0.500 0.230
U 0.126 0.500 0.769
U 0.378 0.001 0.940
Cr 0.500 0.750 0.083
Cr 0.000 0.250 0.249
Cr 0.000 0.750 0.249
Cr 0.500 0.251 0.083
Cr 0.502 0.749 0.750
Cr 0.003 0.250 0.917
Cr 0.003 0.750 0.917
Cr 0.502 0.249 0.750
Cr 0.498 0.750 0.416
Cr 0.997 0.249 0.584
Cr 0.998 0.750 0.583
Cr 0.497 0.249 0.416
Se 0.178 0.806 0.029
Se 0.681 0.191 0.305
Se 0.681 0.809 0.305
Se 0.323 0.691 0.194
Se 0.323 0.309 0.195
Se 0.822 0.694 0.137
Se 0.821 0.307 0.137
Se 0.178 0.195 0.030
Se 0.528 0.000 0.132
Se 0.470 0.500 0.033
Se 0.043 0.000 0.201
Se 0.970 0.500 0.297
Se 0.183 0.809 0.694
Se 0.680 0.191 0.972
Se 0.680 0.810 0.972
Se 0.327 0.693 0.862
Se 0.326 0.307 0.863
Se 0.822 0.692 0.805
Se 0.822 0.307 0.805
Se 0.182 0.189 0.694
Se 0.533 0.999 0.800
Se 0.472 0.499 0.701
Se 0.037 0.000 0.869
Se 0.961 0.500 0.964
Se 0.179 0.811 0.360
Se 0.675 0.190 0.638
Se 0.675 0.809 0.638
Se 0.317 0.687 0.527
Se 0.318 0.310 0.527
Se 0.820 0.689 0.472
Se 0.818 0.310 0.473
Se 0.177 0.190 0.360
Se 0.538 0.999 0.463
Se 0.460 0.500 0.367
Se 0.036 0.999 0.536
Se 0.958 0.499 0.632
Yb has 8 Se at 2.77–3.32 Å; U has 8 Se at 2.80–3.28 Å; Cr has 6 Se at 2.53–2.63 Å.
By those neighbours, the Yb polyhedra share corners and edges with one another and form isolated groups and sheets; the U polyhedra share corners and edges with one another and form sheets; the Cr polyhedra share corners with one another and form a three-dimensional network. All the bonds between cations and anions together form a three-dimensional network.

A calculation below may use another cell or other axes, or relax the structure again.

## Magnetism of YbUCr2Se6, polymorph F1

These runs look for the magnetic ground state. They fix a Hubbard U, try several fillings of the open shells, and go on to compare spin orders where there are any to compare.

Starting structure, polymorph F1 (state F1-4), whose run in r²SCAN+rVV10 took no ionic step
atoms  volume (Å³ an atom)
60     21.725

Our DFT code, linear response in r²SCAN+U, polymorph F1, in a first state, with U in = Cr 4.0 eV, U 4.0 eV, Yb 4.0 eV, cell repeated 1×1×1
Crystal: 60 atoms, lattice volume = 1303.494 Å³
The response gave no U.

Our DFT code, linear response in r²SCAN+U, polymorph F1, in the lowest state of the search below, with U in = Cr 4.0 eV, U 4.0 eV, Yb 4.0 eV, cell repeated 1×1×1
Crystal: 60 atoms, lattice volume = 1303.494 Å³
The response gave no U.

U by element, polymorph F1. The U used comes from the state before the last search, as the mean over that element's sites, and the last column is how far it moves when recalculated in that search's lowest state
element  U used (eV)  from                           change (eV)
Cr       4.0          not calculated: a trial value  no usable value
U        4.0          not calculated: a trial value  no usable value
Yb       4.0          not calculated: a trial value  no usable value

Occupation-matrix control in r²SCAN+U, polymorph F1, Cr with 3 electrons: 12 of 12 starts converged (the shell has 10 high-spin fillings), and the lowest 10 are listed. Heights are counted from the state that the search began with, which lies below them all
start                  above lowest (eV an ion)  gap (eV)  moments (μB)
↑ xz yz x2-y2, ↓ none  0.0020                    0.00      Cr |m| 3.39 to 3.46 Se |m| 0.20 to 0.26 Yb |m| 0.57 to 0.66 U |m| 2.54 to 2.57
↑ z2 yz x2-y2, ↓ none  0.0044                    0.00      Cr |m| 3.39 to 3.46 Se |m| 0.20 to 0.26 Yb |m| 0.59 to 0.66 U |m| 2.53 to 2.57
↑ xz yz xy, ↓ none     0.0072                    0.00      Cr |m| 3.38 to 3.46 Se |m| 0.18 to 0.26 Yb |m| 0.56 to 0.67 U |m| 2.54 to 2.57
↑ xz x2-y2 xy, ↓ none  0.0084                    0.00      Cr |m| 3.38 to 3.46 Se |m| 0.19 to 0.26 Yb |m| 0.56 to 0.66 U |m| 2.54 to 2.56
↑ z2 xz yz, ↓ none     0.0086                    0.00      Cr |m| 3.39 to 3.46 Se |m| 0.20 to 0.26 Yb |m| 0.58 to 0.65 U |m| 2.54 to 2.57
↑ z2 xz xy, ↓ none     0.0087                    0.00      Cr |m| 3.38 to 3.46 Se |m| 0.19 to 0.26 Yb |m| 0.59 to 0.67 U |m| 2.54 to 2.57
↑ yz x2-y2 xy, ↓ none  0.0119                    0.00      Cr |m| 3.38 to 3.46 Se |m| 0.18 to 0.26 Yb |m| 0.59 to 0.67 U |m| 2.54 to 2.57
↑ z2 yz xy, ↓ none     0.2219                    0.00      Cr |m| 1.43 to 3.46 Se |m| 0.09 to 0.26 Yb |m| 0.58 to 0.66 U |m| 1.99 to 2.59
↑ z2 x2-y2 xy, ↓ none  0.2528                    0.00      Cr |m| 1.12 to 3.45 Se |m| 0.04 to 0.25 Yb |m| 0.59 to 0.65 U |m| 1.98 to 2.61
↑ z2 xz x2-y2, ↓ none  0.4922                    0.00      Cr |m| 1.19 to 3.43 Se |m| 0.02 to 0.23 Yb |m| 0.58 to 0.66 U |m| 1.98 to 2.62

Occupation-matrix control in r²SCAN+U, polymorph F1, Yb with 13 electrons: 10 of 11 starts converged (its two orbital bases give 11 distinct high-spin fillings), and the lowest 10 are listed.

start                                                                                     above lowest (eV an ion)  gap (eV)  moments (μB)
↑ x3 y3 z3 x(y2-z2) y(z2-x2) z(x2-y2) xyz, ↓ y3 z3 x(y2-z2) y(z2-x2) z(x2-y2) xyz         0.0000                    0.00      Cr |m| 3.39 to 3.46 Se |m| 0.21 to 0.26 Yb |m| 0.59 to 0.66 U |m| 2.54 to 2.57
↑ x3 y3 z3 x(y2-z2) y(z2-x2) z(x2-y2) xyz, ↓ x3 z3 x(y2-z2) y(z2-x2) z(x2-y2) xyz         0.0092                    0.00      Cr |m| 3.39 to 3.46 Se |m| 0.20 to 0.26 Yb |m| 0.59 to 0.66 U |m| 2.54 to 2.57
↑ x3 y3 z3 x(y2-z2) y(z2-x2) z(x2-y2) xyz, ↓ x3 y3 z3 x(y2-z2) y(z2-x2) xyz               0.0142                    0.00      Cr |m| 3.39 to 3.46 Se |m| 0.20 to 0.26 Yb |m| 0.58 to 0.65 U |m| 2.54 to 2.57
↑ x3 y3 z3 x(y2-z2) y(z2-x2) z(x2-y2) xyz, ↓ x3 y3 z3 x(y2-z2) y(z2-x2) z(x2-y2)          0.0239                    0.00      Cr |m| 3.38 to 3.46 Se |m| 0.18 to 0.26 Yb |m| 0.58 to 0.67 U |m| 2.54 to 2.57
↑ x3 y3 z3 x(y2-z2) y(z2-x2) z(x2-y2) xyz, ↓ x3 y3 z3 y(z2-x2) z(x2-y2) xyz               0.0253                    0.00      Cr |m| 3.39 to 3.46 Se |m| 0.19 to 0.26 Yb |m| 0.58 to 0.67 U |m| 2.53 to 2.58
↑ x3 y3 z3 x(y2-z2) y(z2-x2) z(x2-y2) xyz, ↓ x3 y3 z3 x(y2-z2) z(x2-y2) xyz               0.0320                    0.00      Cr |m| 3.38 to 3.46 Se |m| 0.18 to 0.26 Yb |m| 0.58 to 0.67 U |m| 2.54 to 2.57
↑ z3 xz2 yz2 z(x2-y2) xyz x(x2-3y2) y(3x2-y2), ↓ z3 xz2 z(x2-y2) xyz x(x2-3y2) y(3x2-y2)  0.0320                    0.00      Cr |m| 3.38 to 3.46 Se |m| 0.18 to 0.26 Yb |m| 0.58 to 0.67 U |m| 2.54 to 2.57
↑ z3 xz2 yz2 z(x2-y2) xyz x(x2-3y2) y(3x2-y2), ↓ z3 yz2 z(x2-y2) xyz x(x2-3y2) y(3x2-y2)  0.0320                    0.00      Cr |m| 3.38 to 3.46 Se |m| 0.18 to 0.26 Yb |m| 0.58 to 0.67 U |m| 2.54 to 2.57
↑ x3 y3 z3 x(y2-z2) y(z2-x2) z(x2-y2) xyz, ↓ x3 y3 x(y2-z2) y(z2-x2) z(x2-y2) xyz         0.0320                    0.00      Cr |m| 3.38 to 3.46 Se |m| 0.18 to 0.26 Yb |m| 0.58 to 0.67 U |m| 2.54 to 2.57
↑ z3 xz2 yz2 z(x2-y2) xyz x(x2-3y2) y(3x2-y2), ↓ z3 xz2 yz2 z(x2-y2) xyz y(3x2-y2)        0.0320                    0.00      Cr |m| 3.38 to 3.46 Se |m| 0.18 to 0.26 Yb |m| 0.58 to 0.67 U |m| 2.54 to 2.57

Occupation-matrix control in r²SCAN+U, polymorph F1, U with 3 electrons: 63 of 63 starts converged (its two orbital bases give 63 distinct high-spin fillings), and the lowest 10 are listed
start                            above lowest (eV an ion)  gap (eV)  moments (μB)
↑ xz2 yz2 x(x2-3y2), ↓ none      0.0000                    0.00      Cr |m| 3.39 to 3.46 Se |m| 0.21 to 0.26 Yb |m| 0.57 to 0.66 U |m| 2.54 to 2.57
↑ xz2 xyz y(3x2-y2), ↓ none      0.0000                    0.00      Cr |m| 3.39 to 3.46 Se |m| 0.21 to 0.26 Yb |m| 0.57 to 0.66 U |m| 2.54 to 2.57
↑ y3 y(z2-x2) xyz, ↓ none        0.0008                    0.00      Cr |m| 3.38 to 3.46 Se |m| 0.18 to 0.23 Yb |m| 0.53 to 0.63 U |m| 1.99 to 2.59
↑ z3 x(y2-z2) xyz, ↓ none        0.0091                    0.00      Cr |m| 3.39 to 3.46 Se |m| 0.21 to 0.26 Yb |m| 0.59 to 0.66 U |m| 2.54 to 2.57
↑ z3 z(x2-y2) y(3x2-y2), ↓ none  0.0091                    0.00      Cr |m| 3.39 to 3.46 Se |m| 0.21 to 0.26 Yb |m| 0.59 to 0.66 U |m| 2.54 to 2.57
↑ x3 y3 xyz, ↓ none              0.0091                    0.00      Cr |m| 3.39 to 3.46 Se |m| 0.21 to 0.26 Yb |m| 0.59 to 0.66 U |m| 2.54 to 2.57
↑ yz2 xyz x(x2-3y2), ↓ none      0.0091                    0.00      Cr |m| 3.39 to 3.46 Se |m| 0.21 to 0.26 Yb |m| 0.59 to 0.66 U |m| 2.54 to 2.57
↑ x3 y(z2-x2) xyz, ↓ none        0.0091                    0.00      Cr |m| 3.39 to 3.46 Se |m| 0.21 to 0.26 Yb |m| 0.59 to 0.66 U |m| 2.54 to 2.57
↑ x3 z(x2-y2) xyz, ↓ none        0.0094                    0.00      Cr |m| 3.39 to 3.45 Se |m| 0.19 to 0.24 Yb |m| 0.57 to 0.65 U |m| 2.02 to 2.58
↑ z3 z(x2-y2) x(x2-3y2), ↓ none  0.0106                    0.00      Cr |m| 3.39 to 3.46 Se |m| 0.20 to 0.26 Yb |m| 0.60 to 0.66 U |m| 2.53 to 2.57

The routes to the ground state at that U, polymorph F1. Each is named for its start, which the run is free to leave. The fillings tried have the nominal charge's count of electrons, or one within an electron of it. Where none of them beat the state that the search began with, an element's lowest filling is that state's
route                          E (eV)         gap (eV)  moments (μB)
lowest of all                  -405277.215    0.0       Cr |m| 3.39 to 3.46 Se |m| 0.21 to 0.26 Yb -0.63,-0.66,-0.65,-0.64,-0.65,-0.57 U +2.54,+2.55,+2.54,+2.55,+2.55,+2.57
each element's lowest filling  -405277.16063  0.0       Cr |m| 3.39 to 3.46 Se |m| 0.21 to 0.26 Yb -0.63,-0.66,-0.65,-0.64,-0.65,+0.59 U +2.54,+2.55,+2.54,+2.55,+2.55,+2.57
Our code's search              -405277.21059  0.0       Cr |m| 3.38 to 3.46 Se |m| 0.18 to 0.23 Yb -0.60,-0.60,-0.61,-0.59,-0.63,-0.53 U +2.02,+2.56,+2.56,+1.99,+2.58,+2.59
U-ramping                      not converged            none

Unlike fillings after relaxation of the cell and atoms in r²SCAN+U+D4, polymorph F1. The spin orders are calculated on filling 1
state      atoms  volume (Å³ an atom)  space group  E (eV)         gap (eV)  moments (μB)
filling 1  60     23.053               P1           -405288.03121  0.0       Cr |m| 3.46 to 3.53 Se |m| 0.21 to 0.29 Yb -0.65,-0.67,-0.63,+0.63,+0.66,+0.60 U +2.64,+2.66,+2.67,+2.66,+2.67,+2.68
filling 2  60     23.008               P1           -405287.98178  0.0       Cr |m| 3.44 to 3.53 Se |m| 0.19 to 0.28 Yb -0.64,+0.63,+0.62,-0.58,+0.62,+0.56 U +2.02,+2.65,+2.66,+2.67,+2.69,+2.70
filling 3  60     22.815               P1           -405277.15344  0.0       Cr |m| 1.42 to 3.51 Se |m| 0.08 to 0.25 Yb +0.65,-0.64,-0.61,-0.60,-0.63,-0.53 U +2.68,+2.68,+2.69,+1.99,+2.00,+2.69

The primitive cell to which the supercells and wavevectors below refer, and its spins, polymorph F1
a =   7.2999   0.0053  -0.0020  (Å; length 7.300)
b =   0.0076   9.5785   0.0023  (Å; length 9.579)
c =   0.0444   0.0111  19.7818  (Å; length 19.782)
element  fractional position   moment (μB)
Cr       0.5028 0.7467 0.0849  +3.52
Cr       0.0065 0.2514 0.2552  +3.51
Cr       0.0079 0.7553 0.2525  +3.49
Cr       0.5033 0.2476 0.0851  +3.53
Cr       0.5009 0.7463 0.7456  +3.51
Cr       0.0013 0.2496 0.9148  +3.49
Cr       0.0007 0.7470 0.9146  +3.50
Cr       0.5017 0.2491 0.7467  +3.50
Cr       0.4980 0.7521 0.4158  +3.47
Cr       0.9936 0.2537 0.5824  +3.46
Cr       0.9957 0.7531 0.5796  +3.47
Cr       0.4975 0.2494 0.4199  +3.46
Yb       0.3967 0.0185 0.2684  -0.65
Yb       0.1089 0.4833 0.4379  -0.67
Yb       0.8867 0.9863 0.4012  -0.63
Yb       0.3827 0.0079 0.5957  +0.63
Yb       0.6063 0.5181 0.5628  +0.66
Yb       0.6105 0.4988 0.8992  +0.60
U        0.8866 0.9954 0.7313  +2.64
U        0.1159 0.4953 0.0961  +2.66
U        0.8896 0.9982 0.0697  +2.67
U        0.6192 0.5011 0.2390  +2.67
U        0.1140 0.4974 0.7643  +2.67
U        0.3910 0.9978 0.9326  +2.68

Collinear spin orders in r²SCAN+U, polymorph F1, with the occupation matrices held (which in tests changed such energies by up to about a third): the lowest 14 of 34, each against parallel spins in its own supercell (rows of the matrix on the primitive cell)
supercell    spins                     above parallel (meV a primitive cell)  gap (eV)
100/010/001  uuuuuuuuuuuudddddduuuuuu  -201.506                               0.00
100/010/001  uuuuuuuuuuuudddudduuuuuu  -181.598                               0.00
100/010/001  ddddddddddduuudududddddd  61.652                                 0.00
100/010/001  uuuudduddududdddudduuudu  530.325                                0.00
100/010/001  uuuudduuuuuudduduududuud  669.276                                0.00
100/010/001  duuuuuduuuuuddddddduuddu  706.147                                0.00
100/010/001  uduudddddddduuuuuuuuuudu  751.099                                0.00
100/010/001  duddduddduddduduuuddduuu  821.740                                0.00
100/010/001  udududuuudduuududuudduuu  848.838                                0.00
100/010/001  udududududuudduuuudduduu  851.713                                0.00
100/010/001  dddduudduuuudduuddududdd  866.882                                0.00
100/010/001  udduuddudddduduuduuuuddd  876.165                                0.00
100/010/001  duuddddduududdduduuduuuu  883.502                                0.00
100/010/001  uduudduuddduuuududuuuuuu  884.210                                0.00

The order that is called the lowest from here on, polymorph F1
uuuuuuuuuuuudddddduuuuuu in 100/010/001

Heisenberg fit, E = −Σ J s·s′ over pairs of unit spins within 7.0 Å, polymorph F1: 34 orders, rms energy 907.032 meV, rms miss of an order that is left out 43.505 meV
pair   distance (Å)  pairs a cell  J (meV)         error (meV)
Cr–Cr  4.75–4.95     31            8.301           0.565
Cr–Cr  4.95–4.99     5             19.052          2.182
Cr–Cr  6.46–6.63     8             5.753           1.460
Cr–Cr  6.68–6.88     33            3.146           0.615
Cr–Cr  6.89–6.96     19            0.989           0.825
Cr–U   3.69–3.89     14            18.494          2.131
Cr–U   3.90–4.05     10            8.210           1.406
Cr–U   4.33–4.49     12            10.389          1.510
Cr–U   5.07–5.12     12            not determined
Cr–Yb  3.62–3.81     15            -2.173          1.798
Cr–Yb  3.86–3.98     9             -1.156          1.472
Cr–Yb  4.25–4.44     7             -0.334          1.717
Cr–Yb  4.46–4.56     5             -5.087          2.055
Cr–Yb  4.99–5.17     12            -2.082          1.776
U–U    4.54–4.64     4             not determined
U–U    5.07–5.13     4             not determined
U–U    5.37–5.43     2             not determined
U–U    6.10–6.19     6             not determined
U–U    6.56–6.69     2             not determined
U–Yb   4.50–4.56     4             not determined
U–Yb   4.94–5.10     3             not determined
U–Yb   5.25–5.42     8             not determined
U–Yb   5.45–5.45     1             not determined
U–Yb   5.98–6.14     5             not determined
U–Yb   6.19–6.35     6             not determined
U–Yb   6.40–6.56     5             not determined
U–Yb   6.64–6.76     4             not determined
Yb–Yb  4.41–4.56     4             not determined
Yb–Yb  5.01–5.19     4             not determined
Yb–Yb  5.29–5.32     2             not determined
Yb–Yb  5.87–5.95     3             not determined
Yb–Yb  6.25–6.35     2             not determined
Yb–Yb  6.48–6.66     3             not determined

Classical Monte Carlo on the fitted couplings, without anisotropy, polymorph F1. Those that aren't determined keep the damped fit's own values. The order parameter m is the root of the spins' share in their strongest wavevector, and the other columns are the largest cell's. χ is from the net moment's mean square with nothing subtracted, so in a cell with a net moment it grows with the cell
T (K)  m, 384 spins  m, 1152 spins  m, 2304 spins  C (k_B a spin)  χ (μB/T a spin)  net moment / saturation  wavevector
110    0.811         0.800          0.794          0.86            19.8             0.800                    0 0 0
146    0.765         0.751          0.744          1.13            13.6             0.764                    0 0 0
181    0.723         0.704          0.697          1.11            9.9              0.724                    0 0 0
240    0.642         0.617          0.606          0.94            5.76             0.636                    0 0 0
300    0.542         0.500          0.487          1.35            2.97             0.511                    0 0 0
394    0.375         0.241          0.181          0.57            0.0898           0.095                    0.125 0 0
522    0.375         0.229          0.166          0.14            0.015            0.044                    0.125 0 0.5
646    0.376         0.227          0.164          0.09            0.00809          0.036                    0.125 0.167 0

Peaks in that Monte Carlo, polymorph F1
spins  peak of m's variance (K)  maximum of smoothed C (K)  its height (k_B a spin)
384    337.67                    342                        1.25
1152   347.85                    342                        1.30
2304   354.65                    342                        1.52
peak of m's variance for 8 sets of couplings drawn from the fit's errors, each cooled through half as many temperatures, 384 spins (K): 330.98, 338.17, 334.83, 348.44, 345.21, 337.74, 328.35, 331.5
their standard deviation (K): 7.03
m at the lowest temperature (2 K), from the smallest cell to the largest: 0.996, 0.996, 0.996
the largest cell's strongest wavevector at the 56 temperatures below the peak: 0 0 0 at 56
its highest m there: 0.996

The lowest order after its own relaxation in r²SCAN+U+D4, polymorph F1
state         atoms  volume (Å³ an atom)  space group  E (eV)         gap (eV)  moments (μB)
lowest order  60     23.064               P1           -405288.15593  0.0       Cr |m| 3.46 to 3.53 Se |m| 0.23 to 0.29 Yb -0.65,-0.67,-0.63,-0.62,-0.65,-0.57 U +2.63,+2.66,+2.66,+2.66,+2.67,+2.67

The calculations on polymorph F1 stopped here
The hybrid's relaxation didn't end.

### Limits

An order is the lowest only among the collinear ones that were tried, and on the one state of the open shells that they started from. Any temperature is for classical spins with fitted couplings. For an open f shell that isn't half filled, those leave out the shell's large anisotropy, and the temperature is no prediction.

## Thermal expansion and heat capacity of polymorph F1

The potential here is PET-OMat (pet-omat-s v1.0.0), an open one that learned PBE and covers these elements. It has no spin–orbit coupling, and no bar covers that. U is given a mass of 238.03, and the heat and damage of radioactive decay are left out.

A harmonic crystal doesn't expand. A real one does because its frequencies change with strain, so that straining it can lower the phonons' free energy at the cost of some elastic energy. Two routes are taken. The first expands to first order about the static structure, which gives every direction. The second finds the least of the free energy over several volumes, which also gives the bulk modulus against temperature, but it keeps the static shape of the cell at each volume. Neither includes the change of frequency that the phonons' own amplitudes bring.

Polymorph F1's values are those of ordering F1-4 (P1, 60 atoms) alone. It stands for 100% of the weight at 300 K, which is its own and that of any other orderings that weren't calculated and are assigned to it. It is periodic, so disorder among the sites isn't included.

### Polymorph F1

The ordering (P1, 60 atoms) was taken from DFT and relaxed again in PET-OMat, since phonons need a structure at rest in the forces that are used. Its volume went from 21.725 to 21.719 Å³ per atom, a change of 0.0%, and the furthest that an atom moved within the cell was 0.021 Å. The conventional cell is then a = 7.194, b = 9.412 and c = 19.247 Å, with α = 90.0°, β = 89.9° and γ = 90.0°.

The force constants come from moving each of the 60 atoms of the primitive cell by ±0.02 Å along three axes, in a supercell of 360 atoms whose shortest repeat is 20.2 Å. On a mesh of 10×8×4 wave vectors, which avoids Γ, the frequencies reach 7.14 THz and average 4.05 THz. The lowest is 0.21 THz, so none is imaginary.

The mesh's modes are spread as follows, per atom of the crystal. Each mode is divided among the elements by their shares of its kinetic energy.

| Frequency (THz) | All | Cr | Se | Yb | U |
| --- | --- | --- | --- | --- | --- |
| 0.00 to 0.24 | 0.0005 | 0.0001 | 0.0002 | 0.0001 | 0.0001 |
| 0.24 to 0.48 | 0.0025 | 0.0002 | 0.0012 | 0.0004 | 0.0006 |
| 0.48 to 0.71 | 0.0091 | 0.0008 | 0.0040 | 0.0018 | 0.0026 |
| 0.71 to 0.95 | 0.0426 | 0.0023 | 0.0161 | 0.0127 | 0.0116 |
| 0.95 to 1.19 | 0.0830 | 0.0035 | 0.0277 | 0.0241 | 0.0278 |
| 1.19 to 1.43 | 0.0985 | 0.0030 | 0.0282 | 0.0252 | 0.0421 |
| 1.43 to 1.67 | 0.1035 | 0.0027 | 0.0258 | 0.0291 | 0.0460 |
| 1.67 to 1.90 | 0.0820 | 0.0032 | 0.0260 | 0.0299 | 0.0229 |
| 1.90 to 2.14 | 0.1140 | 0.0065 | 0.0445 | 0.0333 | 0.0298 |
| 2.14 to 2.38 | 0.0613 | 0.0054 | 0.0272 | 0.0150 | 0.0137 |
| 2.38 to 2.62 | 0.0826 | 0.0136 | 0.0407 | 0.0138 | 0.0144 |
| 2.62 to 2.86 | 0.1098 | 0.0211 | 0.0631 | 0.0141 | 0.0115 |
| 2.86 to 3.09 | 0.1196 | 0.0199 | 0.0795 | 0.0120 | 0.0083 |
| 3.09 to 3.33 | 0.1246 | 0.0145 | 0.0903 | 0.0117 | 0.0081 |
| 3.33 to 3.57 | 0.1353 | 0.0129 | 0.1026 | 0.0117 | 0.0081 |
| 3.57 to 3.81 | 0.1346 | 0.0139 | 0.1021 | 0.0114 | 0.0072 |
| 3.81 to 4.05 | 0.1403 | 0.0177 | 0.1038 | 0.0112 | 0.0076 |
| 4.05 to 4.28 | 0.1907 | 0.0228 | 0.1463 | 0.0124 | 0.0093 |
| 4.28 to 4.52 | 0.1579 | 0.0166 | 0.1279 | 0.0071 | 0.0063 |
| 4.52 to 4.76 | 0.1331 | 0.0102 | 0.1156 | 0.0036 | 0.0036 |
| 4.76 to 5.00 | 0.1356 | 0.0083 | 0.1197 | 0.0039 | 0.0038 |
| 5.00 to 5.24 | 0.1249 | 0.0092 | 0.1081 | 0.0041 | 0.0034 |
| 5.24 to 5.48 | 0.1042 | 0.0113 | 0.0860 | 0.0040 | 0.0028 |
| 5.48 to 5.71 | 0.1571 | 0.0449 | 0.1040 | 0.0041 | 0.0041 |
| 5.71 to 5.95 | 0.1382 | 0.0537 | 0.0807 | 0.0017 | 0.0022 |
| 5.95 to 6.19 | 0.0145 | 0.0070 | 0.0072 | 0.0002 | 0.0001 |
| 6.19 to 6.43 | 0.0523 | 0.0363 | 0.0156 | 0.0001 | 0.0002 |
| 6.43 to 6.67 | 0.1136 | 0.0802 | 0.0322 | 0.0006 | 0.0006 |
| 6.67 to 6.90 | 0.0999 | 0.0679 | 0.0313 | 0.0002 | 0.0005 |
| 6.90 to 7.14 | 0.1342 | 0.0904 | 0.0426 | 0.0005 | 0.0006 |

#### Heat capacity and entropy

With x = hν/kT, a mode adds k·x²eˣ/(eˣ − 1)² to the heat capacity, k[x/(eˣ − 1) − ln(1 − e⁻ˣ)] to the entropy, and hν/2 + kT ln(1 − e⁻ˣ) to the free energy. These are averaged over the mesh, and given per atom. The mean square frequency is 19.30 THz², which corresponds to a Debye temperature of (h/k)·√(5⟨ν²⟩/3) = 272 K.

| T (K) | Free energy (meV) | Energy (meV) | Entropy (k) | Cv (k) | Cv (J/(g K)) |
| --- | --- | --- | --- | --- | --- |
| 0 | 25.11 | 25.11 | 0.0000 | 0.0000 | 0.0000 |
| 30 | 24.92 | 25.58 | 0.2553 | 0.5314 | 0.0447 |
| 40 | 24.62 | 26.17 | 0.4507 | 0.8440 | 0.0710 |
| 50 | 24.13 | 27.03 | 0.6725 | 1.1529 | 0.0969 |
| 75 | 22.05 | 30.23 | 1.2662 | 1.7766 | 0.1494 |
| 100 | 18.70 | 34.52 | 1.8362 | 2.1726 | 0.1827 |
| 125 | 14.18 | 39.48 | 2.3493 | 2.4164 | 0.2032 |
| 150 | 8.62 | 44.87 | 2.8046 | 2.5710 | 0.2162 |
| 200 | −5.18 | 56.36 | 3.5710 | 2.7439 | 0.2307 |
| 250 | −21.95 | 68.39 | 4.1936 | 2.8313 | 0.2381 |
| 300 | −41.17 | 80.71 | 4.7146 | 2.8810 | 0.2422 |
| 350 | −62.47 | 93.19 | 5.1612 | 2.9117 | 0.2448 |
| 400 | −85.57 | 105.79 | 5.5514 | 2.9320 | 0.2465 |
| 450 | −110.25 | 118.45 | 5.8976 | 2.9460 | 0.2477 |
| 500 | −136.34 | 131.17 | 6.2086 | 2.9561 | 0.2485 |
| 600 | −192.24 | 156.70 | 6.7488 | 2.9694 | 0.2497 |
| 700 | −252.42 | 182.33 | 7.2072 | 2.9775 | 0.2503 |
| 800 | −316.28 | 208.01 | 7.6052 | 2.9827 | 0.2508 |
| 900 | −383.36 | 233.73 | 7.9567 | 2.9863 | 0.2511 |
| 1000 | −453.30 | 259.48 | 8.2715 | 2.9889 | 0.2513 |

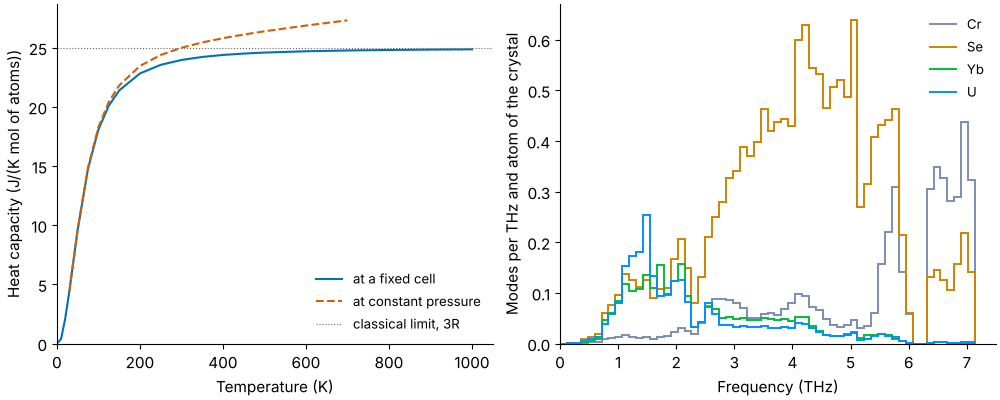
The lattice's heat capacity in F1 (left), and the density of the phonons from which it comes, divided among the elements by their shares of each mode's kinetic energy (right). The curve at constant pressure ends before the strain from warming passes 1.7% in the mean or 3% in one direction.

#### Stiffness

The cell was strained by ±0.6% in each of the six Voigt directions, with shears as engineering strains, and its atoms were relaxed each time. x, y and z are the Cartesian axes in which the conventional cell's unit vectors are a = (1.000, 0.000, 0.000), b = (0.000, 1.000, 0.000), c = (0.002, 0.001, 1.000). Stresses are in GPa, and positive in tension.

| Strain | xx | yy | zz | yz | xz | xy | Energy (meV/atom) | Largest shift (Å) |
| --- | --- | --- | --- | --- | --- | --- | --- | --- |
| +xx | 0.657 | 0.230 | 0.210 | −0.001 | −0.005 | 0.000 | 0.270 | 0.013 |
| −xx | −0.702 | −0.235 | −0.230 | 0.001 | 0.006 | 0.000 | 0.282 | 0.013 |
| +yy | 0.227 | 0.558 | 0.175 | 0.000 | 0.003 | 0.001 | 0.229 | 0.008 |
| −yy | −0.237 | −0.600 | −0.185 | 0.001 | −0.003 | 0.000 | 0.241 | 0.009 |
| +zz | 0.213 | 0.171 | 0.429 | 0.000 | 0.004 | 0.001 | 0.175 | 0.014 |
| −zz | −0.228 | −0.189 | −0.448 | 0.001 | −0.007 | 0.000 | 0.180 | 0.014 |
| +yz | −0.001 | −0.006 | −0.004 | 0.098 | 0.001 | −0.002 | 0.040 | 0.014 |
| −yz | 0.001 | −0.005 | −0.004 | −0.098 | 0.000 | 0.002 | 0.040 | 0.014 |
| +xz | −0.014 | 0.002 | −0.001 | 0.000 | 0.240 | −0.001 | 0.098 | 0.009 |
| −xz | −0.002 | −0.005 | −0.011 | 0.000 | −0.237 | 0.001 | 0.096 | 0.009 |
| +xy | −0.004 | −0.005 | −0.005 | −0.002 | 0.001 | 0.250 | 0.102 | 0.015 |
| −xy | −0.003 | −0.005 | −0.006 | 0.002 | 0.003 | −0.250 | 0.102 | 0.016 |

Each column of the stiffness is the difference between two such stresses over 0.012. So C₁₁ = (0.657 − (−0.702))/0.012 = 113.2 GPa. Making the matrix symmetric and giving it the relaxed structure's symmetry changes no entry by more than 0.1 GPa.

| C (GPa) | xx | yy | zz | yz | xz | xy |
| --- | --- | --- | --- | --- | --- | --- |
| xx | 113.2 | 38.7 | 36.7 | −0.2 | −1.0 | 0.0 |
| yy | 38.7 | 96.4 | 30.0 | −0.1 | 0.6 | 0.1 |
| zz | 36.7 | 30.0 | 73.1 | 0.0 | 0.9 | 0.1 |
| yz | −0.2 | −0.1 | 0.0 | 16.4 | 0.0 | −0.3 |
| xz | −1.0 | 0.6 | 0.9 | 0.0 | 39.8 | −0.2 |
| xy | 0.0 | 0.1 | 0.1 | −0.3 | −0.2 | 41.7 |

Its least eigenvalue is 16.4 GPa, so it resists every strain. Its inverse is the compliance S, and one over the sum of S's upper left nine entries is the static bulk modulus under even pressure, 52.5 GPa.

#### Grüneisen parameters

The force constants were calculated again in each of the twelve strained cells. A mode with eigenvector e and angular frequency ω then has γᵢ = −⟨e|∂D/∂εᵢ|e⟩/(2ω²) = −∂ln ω/∂εᵢ, where D is the dynamical matrix, and its volume parameter is the mean of γ along x, y and z. The optical modes at Γ are these. Modes within 0.005 THz share their mean. No separate long-range electric term is added to the phonons, so the splitting of longitudinal from transverse optical modes is missing at Γ and rough near it.

| Mode | THz | Mostly | γ xx | γ yy | γ zz | γ volume |
| --- | --- | --- | --- | --- | --- | --- |
| 4 | 0.64 | Se 45% | −0.70 | 12.88 | 6.91 | 6.36 |
| 5 | 0.67 | Se 40% | 5.65 | 25.22 | 10.49 | 13.79 |
| 6 | 0.79 | Se 45% | 0.36 | 13.43 | 4.82 | 6.20 |
| 7 | 1.03 | U 58% | 0.75 | 6.22 | −4.14 | 0.94 |
| 8 | 1.08 | U 41% | 4.82 | 3.28 | 1.81 | 3.30 |
| 9 | 1.12 | Se 44% | 4.53 | 1.82 | 1.79 | 2.71 |
| 10 | 1.14 | Yb 39% | 1.64 | 13.96 | 5.70 | 7.10 |
| 11 | 1.15 | U 35% | 1.16 | 8.76 | 4.47 | 4.80 |
| 12 | 1.15 | U 47% | 1.16 | 8.76 | 4.47 | 4.80 |
| 13 | 1.24 | Yb 35% | −1.46 | 7.79 | 3.90 | 3.41 |
| 14 | 1.27 | Yb 36% | 0.40 | 3.38 | 0.23 | 1.34 |
| 15 | 1.32 | U 56% | 0.09 | 9.13 | 2.21 | 3.81 |
| 16 | 1.34 | U 49% | 1.35 | 4.06 | 1.86 | 2.42 |
| 17 | 1.45 | Yb 49% | 0.99 | 3.80 | 1.56 | 2.12 |
| 18 | 1.52 | U 56% | 3.08 | 10.75 | 4.92 | 6.25 |
| 19 | 1.57 | U 56% | 2.03 | 4.37 | 2.77 | 3.06 |
| 20 | 1.58 | U 43% | 2.24 | 1.72 | 0.30 | 1.42 |
| 21 | 1.62 | U 63% | 2.35 | 4.26 | 2.86 | 3.16 |
| 22 | 1.68 | Se 48% | 4.24 | 1.11 | 1.00 | 2.12 |
| 23 | 1.82 | Yb 72% | 2.04 | 3.06 | 2.47 | 2.53 |
| 24 | 1.85 | Se 39% | 3.92 | 1.66 | 0.82 | 2.13 |
| 25 | 1.87 | U 38% | 2.03 | 2.40 | 2.17 | 2.20 |
| 26 | 1.93 | Se 37% | 2.24 | 1.93 | 1.68 | 1.95 |
| 27 | 1.96 | Yb 37% | 1.83 | 1.74 | 1.50 | 1.69 |
| 28 | 1.99 | U 37% | 1.94 | 1.80 | 2.58 | 2.11 |
| 29 | 2.02 | Yb 38% | 2.08 | 1.83 | 2.69 | 2.20 |
| 30 | 2.05 | Yb 34% | 1.90 | 1.81 | 1.89 | 1.87 |
| 31 | 2.08 | U 39% | 2.64 | 1.74 | 2.36 | 2.25 |
| 32 | 2.10 | Yb 51% | 2.76 | 0.82 | 3.40 | 2.32 |
| 33 | 2.19 | Yb 53% | 1.29 | 1.75 | 1.65 | 1.57 |
| 34 | 2.34 | Se 58% | 1.31 | 1.64 | 1.90 | 1.62 |
| 35 | 2.35 | Se 57% | 1.26 | 1.02 | 2.02 | 1.43 |
| 36 | 2.37 | Se 65% | 1.33 | 1.99 | 2.62 | 1.98 |
| 37 | 2.46 | U 36% | 1.69 | 1.03 | 1.63 | 1.45 |
| 38 | 2.49 | Se 35% | 2.19 | 1.32 | 1.85 | 1.79 |
| 39 | 2.50 | Se 47% | 2.20 | 1.67 | 1.60 | 1.82 |
| 40 | 2.54 | Yb 36% | 3.03 | 1.49 | 2.22 | 2.25 |
| 41 | 2.61 | Se 50% | 2.16 | 1.89 | 2.13 | 2.06 |
| 42 | 2.64 | Se 51% | 1.81 | 1.02 | 1.57 | 1.47 |
| 43 | 2.67 | Se 60% | 1.65 | 1.15 | 1.48 | 1.43 |
| 44 | 2.77 | Se 56% | 1.87 | 1.15 | 2.39 | 1.80 |
| 45 | 2.78 | Yb 38% | 2.91 | 1.26 | 1.64 | 1.94 |
| 46 | 2.81 | Se 57% | 2.17 | 1.08 | 1.55 | 1.60 |
| 47 | 2.83 | Se 57% | 1.97 | 0.76 | 1.59 | 1.44 |
| 48 | 2.91 | Se 55% | 2.33 | 0.92 | 2.02 | 1.75 |
| 49 | 2.92 | Se 63% | 2.23 | 1.39 | 1.65 | 1.75 |
| 50 | 2.99 | Se 65% | 1.77 | 0.91 | 1.84 | 1.51 |
| 51 | 3.00 | Se 67% | 2.16 | 1.07 | 2.01 | 1.75 |
| 52 | 3.03 | Se 68% | 2.48 | 1.07 | 2.36 | 1.97 |
| 53 | 3.04 | Se 61% | 2.48 | 1.07 | 2.36 | 1.97 |
| 54 | 3.09 | Se 69% | 2.86 | 1.02 | 2.50 | 2.12 |
| 55 | 3.09 | Se 55% | 2.86 | 1.02 | 2.50 | 2.12 |
| 56 | 3.10 | Se 77% | 2.03 | 1.62 | 2.83 | 2.16 |
| 57 | 3.12 | Se 78% | 3.28 | 0.77 | 1.92 | 1.99 |
| 58 | 3.15 | Se 71% | 2.74 | 2.14 | 1.08 | 1.98 |
| 59 | 3.22 | Se 84% | 1.89 | 1.01 | 2.53 | 1.81 |
| 60 | 3.23 | Se 69% | 3.14 | 0.94 | 1.38 | 1.82 |
| 61 | 3.26 | Se 79% | 2.10 | 1.42 | 0.69 | 1.40 |
| 62 | 3.27 | Se 73% | 3.33 | 0.46 | 1.23 | 1.67 |
| 63 | 3.28 | Se 78% | 1.73 | 1.16 | 3.45 | 2.11 |
| 64 | 3.36 | Se 79% | 2.14 | 1.40 | 0.73 | 1.42 |
| 65 | 3.42 | Se 79% | 2.81 | 1.80 | 1.99 | 2.20 |
| 66 | 3.43 | Se 86% | 1.18 | 0.76 | 3.10 | 1.68 |
| 67 | 3.45 | Se 77% | 2.07 | 2.32 | 1.58 | 1.99 |
| 68 | 3.50 | Se 88% | 1.83 | 1.49 | 3.48 | 2.27 |
| 69 | 3.52 | Se 69% | 2.56 | 1.23 | 1.58 | 1.79 |
| 70 | 3.53 | Se 78% | 2.00 | 1.62 | 1.01 | 1.54 |
| 71 | 3.56 | Se 84% | 2.37 | 1.81 | 3.95 | 2.71 |
| 72 | 3.59 | Se 81% | 2.61 | 1.17 | 2.89 | 2.22 |
| 73 | 3.66 | Se 79% | 2.27 | 1.02 | 1.69 | 1.66 |
| 74 | 3.70 | Se 82% | 1.75 | 1.17 | 2.49 | 1.80 |
| 75 | 3.76 | Se 83% | 2.13 | 1.51 | 2.82 | 2.15 |
| 76 | 3.78 | Se 64% | 2.36 | 1.24 | 1.39 | 1.66 |
| 77 | 3.79 | Se 68% | 2.47 | 0.87 | 1.44 | 1.59 |
| 78 | 3.80 | Se 86% | 2.27 | 1.37 | 2.52 | 2.05 |
| 79 | 3.84 | Se 71% | 2.49 | 1.39 | 1.49 | 1.79 |
| 80 | 3.85 | Se 85% | 2.42 | 1.25 | 2.61 | 2.09 |
| 81 | 3.86 | Se 71% | 2.40 | 1.35 | 2.03 | 1.93 |
| 82 | 3.88 | Se 69% | 2.25 | 0.81 | 1.47 | 1.51 |
| 83 | 3.90 | Se 85% | 2.10 | 0.50 | 2.09 | 1.56 |
| 84 | 3.94 | Se 78% | 1.21 | 1.70 | 1.94 | 1.62 |
| 85 | 3.97 | Se 73% | 1.94 | 1.07 | 2.14 | 1.72 |
| 86 | 3.97 | Se 85% | 2.26 | 1.89 | 2.25 | 2.13 |
| 87 | 4.06 | Se 85% | 2.19 | 0.36 | 2.34 | 1.63 |
| 88 | 4.06 | Se 73% | 1.99 | 2.07 | 1.06 | 1.71 |
| 89 | 4.09 | Se 76% | 2.50 | 0.71 | 2.61 | 1.94 |
| 90 | 4.10 | Se 65% | 2.72 | 1.60 | 1.33 | 1.88 |
| 91 | 4.13 | Se 62% | 3.36 | 0.81 | 2.15 | 2.11 |
| 92 | 4.15 | Se 72% | 2.48 | 1.00 | 1.76 | 1.75 |
| 93 | 4.15 | Se 88% | 2.07 | 0.56 | 1.93 | 1.52 |
| 94 | 4.18 | Se 83% | 1.60 | 1.78 | 1.68 | 1.69 |
| 95 | 4.18 | Se 79% | 1.60 | 1.78 | 1.68 | 1.69 |
| 96 | 4.22 | Se 80% | 1.73 | 1.68 | 1.13 | 1.51 |
| 97 | 4.24 | Se 74% | 2.08 | 1.22 | 2.20 | 1.83 |
| 98 | 4.25 | Se 82% | 1.70 | 1.95 | 1.30 | 1.65 |
| 99 | 4.27 | Se 71% | 2.34 | 1.05 | 2.01 | 1.80 |
| 100 | 4.28 | Se 82% | 2.80 | 0.60 | 2.31 | 1.90 |
| 101 | 4.32 | Se 80% | 1.27 | 2.42 | 0.87 | 1.52 |
| 102 | 4.36 | Se 86% | 3.47 | 0.33 | 3.11 | 2.30 |
| 103 | 4.38 | Se 75% | 2.13 | 1.16 | 1.50 | 1.60 |
| 104 | 4.38 | Se 78% | 2.13 | 1.16 | 1.50 | 1.60 |
| 105 | 4.47 | Se 79% | 3.00 | 0.18 | 2.17 | 1.78 |
| 106 | 4.49 | Se 58% | 3.07 | 0.48 | 1.52 | 1.69 |
| 107 | 4.55 | Se 81% | 2.22 | 1.25 | 2.03 | 1.84 |
| 108 | 4.56 | Se 92% | 0.97 | 0.81 | 2.83 | 1.53 |
| 109 | 4.59 | Se 93% | 1.92 | 1.09 | 3.38 | 2.13 |
| 110 | 4.63 | Se 97% | 2.73 | 1.27 | 2.79 | 2.26 |
| 111 | 4.65 | Se 47% | 2.87 | 1.55 | 1.32 | 1.91 |
| 112 | 4.67 | Se 93% | 3.31 | 0.94 | 2.75 | 2.33 |
| 113 | 4.71 | Se 91% | 1.36 | 0.72 | 3.24 | 1.77 |
| 114 | 4.76 | Se 91% | 1.64 | 0.75 | 2.90 | 1.76 |
| 115 | 4.77 | Se 93% | 2.31 | 1.87 | 1.97 | 2.05 |
| 116 | 4.79 | Se 90% | 2.95 | 1.37 | 2.16 | 2.16 |
| 117 | 4.80 | Se 85% | 3.02 | 1.44 | 2.21 | 2.22 |
| 118 | 4.86 | Se 91% | 2.82 | 1.87 | 1.77 | 2.15 |
| 119 | 4.88 | Se 96% | 3.38 | 0.92 | 2.51 | 2.27 |
| 120 | 4.88 | Se 94% | 3.38 | 0.92 | 2.51 | 2.27 |
| 121 | 4.95 | Se 92% | 2.38 | 1.60 | 2.60 | 2.19 |
| 122 | 4.98 | Se 89% | 2.68 | 0.91 | 1.60 | 1.73 |
| 123 | 5.02 | Se 90% | 2.30 | 1.24 | 1.39 | 1.65 |
| 124 | 5.06 | Se 86% | 2.31 | 1.12 | 1.46 | 1.63 |
| 125 | 5.08 | Se 81% | 2.08 | 1.23 | 1.66 | 1.66 |
| 126 | 5.11 | Se 92% | 2.41 | 1.17 | 2.07 | 1.89 |
| 127 | 5.13 | Se 89% | 1.89 | 1.42 | 2.28 | 1.87 |
| 128 | 5.20 | Se 73% | 2.26 | 1.29 | 1.52 | 1.69 |
| 129 | 5.24 | Se 93% | 1.34 | 3.36 | 1.30 | 2.00 |
| 130 | 5.25 | Se 74% | 2.45 | 1.65 | 1.40 | 1.83 |
| 131 | 5.30 | Se 81% | 2.13 | 1.89 | 0.91 | 1.65 |
| 132 | 5.31 | Se 92% | 1.60 | 3.19 | 1.20 | 1.99 |
| 133 | 5.32 | Se 71% | 2.57 | 1.86 | 1.35 | 1.93 |
| 134 | 5.34 | Se 75% | 2.50 | 1.17 | 1.48 | 1.72 |
| 135 | 5.36 | Se 90% | 1.40 | 3.13 | 1.23 | 1.92 |
| 136 | 5.40 | Se 80% | 2.21 | 1.25 | 1.43 | 1.63 |
| 137 | 5.41 | Se 91% | 2.37 | 2.69 | 1.83 | 2.30 |
| 138 | 5.44 | Se 60% | 5.20 | 0.93 | 2.26 | 2.79 |
| 139 | 5.46 | Se 91% | 1.85 | 2.58 | 1.56 | 2.00 |
| 140 | 5.49 | Se 74% | 3.33 | 1.03 | 1.54 | 1.97 |
| 141 | 5.53 | Se 67% | 4.69 | 1.17 | 2.46 | 2.77 |
| 142 | 5.54 | Se 65% | 3.97 | 1.04 | 1.91 | 2.31 |
| 143 | 5.55 | Se 73% | 3.97 | 1.04 | 1.91 | 2.31 |
| 144 | 5.56 | Se 73% | 3.11 | 1.38 | 1.39 | 1.96 |
| 145 | 5.58 | Se 66% | 4.44 | 1.32 | 2.27 | 2.68 |
| 146 | 5.60 | Se 64% | 3.98 | 0.96 | 1.83 | 2.26 |
| 147 | 5.62 | Se 63% | 3.29 | 1.17 | 1.32 | 1.93 |
| 148 | 5.63 | Cr 64% | 5.77 | 0.42 | 2.64 | 2.94 |
| 149 | 5.68 | Cr 55% | 5.48 | 0.70 | 2.54 | 2.91 |
| 150 | 5.71 | Se 76% | 3.26 | 0.75 | 1.85 | 1.95 |
| 151 | 5.73 | Se 77% | 3.12 | 1.40 | 1.64 | 2.05 |
| 152 | 5.79 | Se 63% | 4.33 | 0.75 | 1.84 | 2.31 |
| 153 | 5.80 | Cr 71% | 4.33 | 0.75 | 1.84 | 2.31 |
| 154 | 5.84 | Se 66% | 3.23 | 1.16 | 1.60 | 2.00 |
| 155 | 5.94 | Se 65% | 3.31 | 1.04 | 1.56 | 1.97 |
| 156 | 6.00 | Se 54% | 4.03 | 0.44 | 1.81 | 2.09 |
| 157 | 6.33 | Cr 71% | 1.57 | −0.35 | 1.82 | 1.01 |
| 158 | 6.34 | Cr 71% | 1.47 | 0.13 | 1.50 | 1.03 |
| 159 | 6.38 | Cr 73% | 1.21 | 0.66 | 1.12 | 1.00 |
| 160 | 6.39 | Cr 67% | 1.69 | −0.27 | 2.13 | 1.18 |
| 161 | 6.42 | Cr 72% | 1.03 | 0.97 | 0.96 | 0.98 |
| 162 | 6.47 | Cr 70% | 0.95 | 1.95 | 0.49 | 1.13 |
| 163 | 6.51 | Cr 68% | 1.45 | 0.88 | 1.25 | 1.19 |
| 164 | 6.52 | Cr 69% | 1.88 | −0.23 | 1.93 | 1.19 |
| 165 | 6.61 | Cr 76% | 0.76 | 1.40 | 0.62 | 0.93 |
| 166 | 6.65 | Cr 75% | 1.78 | −0.56 | 1.69 | 0.97 |
| 167 | 6.71 | Cr 76% | 0.74 | 3.65 | 0.11 | 1.50 |
| 168 | 6.73 | Cr 75% | 1.20 | 0.18 | 1.47 | 0.95 |
| 169 | 6.77 | Cr 70% | 0.79 | 1.48 | 1.34 | 1.21 |
| 170 | 6.82 | Cr 63% | 0.89 | 3.10 | 1.47 | 1.82 |
| 171 | 6.86 | Cr 61% | 0.12 | 4.66 | 1.49 | 2.09 |
| 172 | 6.92 | Cr 71% | 0.78 | 3.20 | 0.54 | 1.50 |
| 173 | 6.94 | Cr 60% | 0.34 | 4.72 | 1.10 | 2.05 |
| 174 | 6.95 | Cr 60% | 0.18 | 4.98 | 1.06 | 2.07 |
| 175 | 6.99 | Cr 71% | 1.28 | 1.66 | 0.99 | 1.31 |
| 176 | 7.01 | Cr 60% | 0.32 | 5.09 | 0.75 | 2.05 |
| 177 | 7.05 | Cr 75% | 0.90 | 2.23 | 0.89 | 1.34 |
| 178 | 7.07 | Cr 59% | 0.41 | 4.24 | 0.61 | 1.75 |
| 179 | 7.12 | Cr 72% | 0.99 | 2.12 | 0.99 | 1.37 |
| 180 | 7.14 | Cr 77% | 0.95 | 2.36 | 0.84 | 1.38 |

Over the whole mesh, with the branches numbered by frequency at each wave vector:

| Branch | Range (THz) | Mean γ | Its standard deviation | Heat capacity at 300 K (k) | Mostly |
| --- | --- | --- | --- | --- | --- |
| 1 | 0.21 to 0.95 | 8.34 | 5.42 | 0.999 | Se 39% |
| 2 | 0.24 to 1.02 | 5.55 | 2.45 | 0.999 | Se 38% |
| 3 | 0.42 to 1.11 | 4.56 | 1.92 | 0.998 | Se 36% |
| 4 | 0.64 to 1.16 | 3.84 | 1.35 | 0.998 | U 37% |
| 5 | 0.70 to 1.17 | 4.07 | 2.16 | 0.998 | Se 35% |
| 6 | 0.73 to 1.23 | 4.11 | 1.47 | 0.998 | Se 35% |
| 7 | 0.91 to 1.27 | 3.42 | 0.90 | 0.997 | U 35% |
| 8 | 0.97 to 1.31 | 3.15 | 0.94 | 0.997 | U 38% |
| 9 | 1.03 to 1.32 | 3.57 | 1.08 | 0.997 | U 38% |
| 10 | 1.09 to 1.35 | 3.09 | 0.84 | 0.997 | U 41% |
| 11 | 1.12 to 1.36 | 3.60 | 0.94 | 0.997 | U 42% |
| 12 | 1.20 to 1.41 | 3.36 | 0.68 | 0.996 | U 43% |
| 13 | 1.25 to 1.42 | 3.22 | 0.68 | 0.996 | U 40% |
| 14 | 1.27 to 1.46 | 3.02 | 0.58 | 0.996 | U 45% |
| 15 | 1.34 to 1.48 | 3.05 | 0.67 | 0.996 | U 46% |
| 16 | 1.36 to 1.52 | 2.65 | 0.48 | 0.995 | U 46% |
| 17 | 1.44 to 1.55 | 2.69 | 0.60 | 0.995 | U 48% |
| 18 | 1.48 to 1.57 | 2.78 | 0.78 | 0.995 | U 50% |
| 19 | 1.52 to 1.64 | 2.48 | 0.43 | 0.995 | U 40% |
| 20 | 1.55 to 1.71 | 2.24 | 0.36 | 0.994 | Yb 36% |
| 21 | 1.60 to 1.75 | 2.23 | 0.36 | 0.994 | Yb 36% |
| 22 | 1.63 to 1.80 | 2.09 | 0.32 | 0.994 | Yb 37% |
| 23 | 1.64 to 1.84 | 2.18 | 0.35 | 0.993 | Yb 43% |
| 24 | 1.69 to 1.87 | 2.04 | 0.29 | 0.993 | Yb 36% |
| 25 | 1.76 to 1.92 | 2.04 | 0.17 | 0.993 | Se 39% |
| 26 | 1.80 to 2.04 | 2.04 | 0.27 | 0.992 | Se 40% |
| 27 | 1.87 to 2.06 | 2.00 | 0.22 | 0.992 | Se 40% |
| 28 | 1.90 to 2.09 | 1.98 | 0.20 | 0.992 | Se 38% |
| 29 | 1.96 to 2.11 | 1.88 | 0.26 | 0.991 | Se 40% |
| 30 | 1.99 to 2.14 | 1.86 | 0.21 | 0.991 | Se 38% |
| 31 | 2.04 to 2.19 | 1.95 | 0.30 | 0.991 | Se 40% |
| 32 | 2.07 to 2.22 | 2.06 | 0.46 | 0.990 | Se 38% |
| 33 | 2.10 to 2.24 | 1.88 | 0.38 | 0.990 | Se 38% |
| 34 | 2.14 to 2.34 | 1.84 | 0.21 | 0.989 | Se 43% |
| 35 | 2.17 to 2.40 | 1.82 | 0.17 | 0.989 | Se 47% |
| 36 | 2.20 to 2.43 | 1.82 | 0.17 | 0.989 | Se 48% |
| 37 | 2.34 to 2.56 | 1.74 | 0.15 | 0.987 | Se 51% |
| 38 | 2.38 to 2.61 | 1.73 | 0.13 | 0.987 | Se 50% |
| 39 | 2.42 to 2.64 | 1.64 | 0.14 | 0.986 | Se 49% |
| 40 | 2.47 to 2.67 | 1.65 | 0.13 | 0.986 | Se 49% |
| 41 | 2.49 to 2.69 | 1.69 | 0.15 | 0.986 | Se 52% |
| 42 | 2.52 to 2.72 | 1.71 | 0.14 | 0.985 | Se 50% |
| 43 | 2.56 to 2.74 | 1.69 | 0.15 | 0.985 | Se 53% |
| 44 | 2.61 to 2.79 | 1.72 | 0.13 | 0.984 | Se 55% |
| 45 | 2.64 to 2.84 | 1.78 | 0.19 | 0.984 | Se 60% |
| 46 | 2.66 to 2.88 | 1.80 | 0.19 | 0.984 | Se 61% |
| 47 | 2.71 to 2.91 | 1.82 | 0.19 | 0.983 | Se 62% |
| 48 | 2.74 to 2.94 | 1.85 | 0.20 | 0.983 | Se 64% |
| 49 | 2.79 to 2.97 | 1.89 | 0.22 | 0.982 | Se 65% |
| 50 | 2.80 to 3.00 | 1.88 | 0.19 | 0.982 | Se 64% |
| 51 | 2.83 to 3.03 | 1.90 | 0.19 | 0.982 | Se 65% |
| 52 | 2.89 to 3.07 | 1.93 | 0.20 | 0.981 | Se 66% |
| 53 | 2.92 to 3.09 | 1.94 | 0.19 | 0.981 | Se 67% |
| 54 | 2.93 to 3.14 | 1.95 | 0.16 | 0.980 | Se 67% |
| 55 | 3.02 to 3.15 | 2.00 | 0.14 | 0.980 | Se 68% |
| 56 | 3.04 to 3.19 | 1.98 | 0.11 | 0.979 | Se 71% |
| 57 | 3.07 to 3.23 | 2.03 | 0.13 | 0.979 | Se 72% |
| 58 | 3.11 to 3.28 | 2.01 | 0.13 | 0.979 | Se 73% |
| 59 | 3.14 to 3.32 | 1.95 | 0.14 | 0.978 | Se 73% |
| 60 | 3.20 to 3.34 | 1.95 | 0.14 | 0.978 | Se 73% |
| 61 | 3.21 to 3.41 | 1.88 | 0.17 | 0.977 | Se 74% |
| 62 | 3.25 to 3.41 | 1.85 | 0.15 | 0.977 | Se 75% |
| 63 | 3.28 to 3.45 | 1.80 | 0.17 | 0.976 | Se 75% |
| 64 | 3.33 to 3.48 | 1.78 | 0.15 | 0.976 | Se 76% |
| 65 | 3.38 to 3.51 | 1.86 | 0.12 | 0.975 | Se 75% |
| 66 | 3.40 to 3.53 | 1.92 | 0.13 | 0.975 | Se 76% |
| 67 | 3.43 to 3.56 | 1.91 | 0.17 | 0.975 | Se 77% |
| 68 | 3.46 to 3.58 | 1.96 | 0.18 | 0.974 | Se 76% |
| 69 | 3.49 to 3.61 | 1.95 | 0.14 | 0.974 | Se 75% |
| 70 | 3.52 to 3.63 | 1.88 | 0.13 | 0.973 | Se 76% |
| 71 | 3.55 to 3.64 | 1.92 | 0.16 | 0.973 | Se 77% |
| 72 | 3.57 to 3.67 | 1.93 | 0.16 | 0.973 | Se 75% |
| 73 | 3.59 to 3.69 | 1.87 | 0.12 | 0.972 | Se 76% |
| 74 | 3.62 to 3.71 | 1.86 | 0.13 | 0.972 | Se 76% |
| 75 | 3.64 to 3.75 | 1.88 | 0.13 | 0.971 | Se 76% |
| 76 | 3.68 to 3.77 | 1.92 | 0.15 | 0.971 | Se 77% |
| 77 | 3.69 to 3.79 | 1.92 | 0.13 | 0.970 | Se 77% |
| 78 | 3.71 to 3.83 | 1.96 | 0.13 | 0.970 | Se 77% |
| 79 | 3.74 to 3.86 | 1.92 | 0.16 | 0.970 | Se 76% |
| 80 | 3.75 to 3.91 | 1.91 | 0.13 | 0.969 | Se 74% |
| 81 | 3.80 to 3.95 | 1.88 | 0.10 | 0.969 | Se 73% |
| 82 | 3.83 to 3.96 | 1.90 | 0.13 | 0.968 | Se 73% |
| 83 | 3.85 to 4.01 | 1.84 | 0.12 | 0.968 | Se 73% |
| 84 | 3.88 to 4.04 | 1.90 | 0.18 | 0.967 | Se 73% |
| 85 | 3.90 to 4.06 | 1.85 | 0.11 | 0.967 | Se 73% |
| 86 | 3.94 to 4.09 | 1.91 | 0.14 | 0.966 | Se 73% |
| 87 | 3.96 to 4.10 | 1.87 | 0.13 | 0.966 | Se 75% |
| 88 | 3.99 to 4.12 | 1.88 | 0.15 | 0.966 | Se 75% |
| 89 | 4.04 to 4.13 | 1.88 | 0.13 | 0.965 | Se 76% |
| 90 | 4.05 to 4.14 | 1.85 | 0.13 | 0.965 | Se 76% |
| 91 | 4.07 to 4.16 | 1.85 | 0.11 | 0.964 | Se 76% |
| 92 | 4.10 to 4.18 | 1.82 | 0.12 | 0.964 | Se 76% |
| 93 | 4.12 to 4.21 | 1.79 | 0.12 | 0.964 | Se 77% |
| 94 | 4.14 to 4.22 | 1.76 | 0.10 | 0.963 | Se 78% |
| 95 | 4.15 to 4.24 | 1.72 | 0.10 | 0.963 | Se 78% |
| 96 | 4.17 to 4.26 | 1.72 | 0.12 | 0.963 | Se 78% |
| 97 | 4.19 to 4.31 | 1.72 | 0.12 | 0.962 | Se 78% |
| 98 | 4.21 to 4.32 | 1.72 | 0.10 | 0.962 | Se 79% |
| 99 | 4.23 to 4.34 | 1.69 | 0.11 | 0.962 | Se 80% |
| 100 | 4.25 to 4.36 | 1.72 | 0.13 | 0.961 | Se 79% |
| 101 | 4.32 to 4.38 | 1.69 | 0.09 | 0.961 | Se 80% |
| 102 | 4.34 to 4.40 | 1.76 | 0.17 | 0.960 | Se 80% |
| 103 | 4.36 to 4.43 | 1.68 | 0.14 | 0.960 | Se 81% |
| 104 | 4.39 to 4.45 | 1.68 | 0.15 | 0.959 | Se 83% |
| 105 | 4.41 to 4.47 | 1.71 | 0.15 | 0.959 | Se 82% |
| 106 | 4.42 to 4.49 | 1.72 | 0.12 | 0.959 | Se 81% |
| 107 | 4.46 to 4.53 | 1.72 | 0.10 | 0.958 | Se 82% |
| 108 | 4.49 to 4.55 | 1.72 | 0.09 | 0.958 | Se 83% |
| 109 | 4.51 to 4.60 | 1.73 | 0.11 | 0.957 | Se 84% |
| 110 | 4.55 to 4.64 | 1.85 | 0.19 | 0.956 | Se 86% |
| 111 | 4.56 to 4.67 | 1.92 | 0.17 | 0.956 | Se 87% |
| 112 | 4.58 to 4.69 | 1.88 | 0.15 | 0.955 | Se 87% |
| 113 | 4.61 to 4.71 | 1.95 | 0.19 | 0.955 | Se 87% |
| 114 | 4.63 to 4.76 | 1.91 | 0.15 | 0.954 | Se 87% |
| 115 | 4.66 to 4.80 | 1.91 | 0.12 | 0.954 | Se 89% |
| 116 | 4.69 to 4.82 | 1.92 | 0.17 | 0.953 | Se 88% |
| 117 | 4.73 to 4.85 | 1.97 | 0.15 | 0.953 | Se 90% |
| 118 | 4.75 to 4.86 | 1.99 | 0.16 | 0.952 | Se 90% |
| 119 | 4.80 to 4.89 | 2.04 | 0.14 | 0.952 | Se 90% |
| 120 | 4.85 to 4.92 | 2.06 | 0.14 | 0.951 | Se 89% |
| 121 | 4.88 to 4.95 | 2.09 | 0.15 | 0.950 | Se 88% |
| 122 | 4.89 to 4.99 | 1.98 | 0.11 | 0.950 | Se 87% |
| 123 | 4.91 to 5.04 | 1.88 | 0.13 | 0.949 | Se 87% |
| 124 | 4.93 to 5.07 | 1.85 | 0.11 | 0.948 | Se 87% |
| 125 | 4.97 to 5.08 | 1.87 | 0.13 | 0.948 | Se 88% |
| 126 | 4.98 to 5.13 | 1.81 | 0.16 | 0.947 | Se 88% |
| 127 | 5.00 to 5.16 | 1.89 | 0.14 | 0.947 | Se 88% |
| 128 | 5.01 to 5.21 | 1.79 | 0.16 | 0.946 | Se 86% |
| 129 | 5.04 to 5.24 | 1.71 | 0.16 | 0.946 | Se 85% |
| 130 | 5.05 to 5.26 | 1.77 | 0.16 | 0.945 | Se 85% |
| 131 | 5.08 to 5.29 | 1.74 | 0.13 | 0.945 | Se 85% |
| 132 | 5.08 to 5.31 | 1.70 | 0.13 | 0.944 | Se 85% |
| 133 | 5.27 to 5.35 | 1.66 | 0.13 | 0.942 | Se 84% |
| 134 | 5.33 to 5.36 | 1.92 | 0.13 | 0.941 | Se 84% |
| 135 | 5.36 to 5.38 | 1.75 | 0.11 | 0.941 | Se 84% |
| 136 | 5.38 to 5.45 | 1.82 | 0.24 | 0.940 | Se 83% |
| 137 | 5.40 to 5.49 | 1.91 | 0.26 | 0.939 | Se 79% |
| 138 | 5.43 to 5.53 | 2.09 | 0.29 | 0.938 | Se 76% |
| 139 | 5.45 to 5.59 | 2.09 | 0.30 | 0.938 | Se 73% |
| 140 | 5.49 to 5.60 | 2.12 | 0.36 | 0.937 | Se 70% |
| 141 | 5.51 to 5.61 | 2.36 | 0.36 | 0.936 | Se 67% |
| 142 | 5.53 to 5.63 | 2.37 | 0.30 | 0.936 | Se 65% |
| 143 | 5.54 to 5.66 | 2.51 | 0.29 | 0.935 | Se 62% |
| 144 | 5.56 to 5.69 | 2.41 | 0.20 | 0.935 | Se 62% |
| 145 | 5.58 to 5.73 | 2.38 | 0.18 | 0.934 | Se 63% |
| 146 | 5.59 to 5.75 | 2.46 | 0.26 | 0.934 | Se 61% |
| 147 | 5.62 to 5.77 | 2.35 | 0.26 | 0.934 | Se 64% |
| 148 | 5.64 to 5.78 | 2.31 | 0.18 | 0.933 | Se 63% |
| 149 | 5.69 to 5.80 | 2.42 | 0.25 | 0.933 | Se 59% |
| 150 | 5.71 to 5.80 | 2.39 | 0.26 | 0.932 | Se 60% |
| 151 | 5.72 to 5.83 | 2.30 | 0.20 | 0.932 | Se 62% |
| 152 | 5.78 to 5.83 | 2.38 | 0.08 | 0.931 | Se 55% |
| 153 | 5.79 to 5.86 | 2.28 | 0.11 | 0.931 | Se 54% |
| 154 | 5.82 to 5.90 | 2.16 | 0.10 | 0.930 | Se 59% |
| 155 | 5.86 to 5.95 | 2.10 | 0.08 | 0.929 | Se 58% |
| 156 | 5.92 to 6.03 | 2.10 | 0.04 | 0.927 | Se 50% |
| 157 | 6.32 to 6.39 | 1.02 | 0.07 | 0.918 | Cr 70% |
| 158 | 6.33 to 6.40 | 1.05 | 0.03 | 0.917 | Cr 69% |
| 159 | 6.38 to 6.46 | 1.04 | 0.08 | 0.917 | Cr 69% |
| 160 | 6.39 to 6.50 | 0.91 | 0.07 | 0.916 | Cr 71% |
| 161 | 6.42 to 6.55 | 1.15 | 0.08 | 0.915 | Cr 69% |
| 162 | 6.48 to 6.56 | 1.16 | 0.08 | 0.914 | Cr 69% |
| 163 | 6.50 to 6.61 | 1.15 | 0.08 | 0.913 | Cr 70% |
| 164 | 6.51 to 6.62 | 1.15 | 0.04 | 0.913 | Cr 70% |
| 165 | 6.53 to 6.65 | 1.06 | 0.10 | 0.912 | Cr 73% |
| 166 | 6.57 to 6.67 | 1.07 | 0.08 | 0.911 | Cr 72% |
| 167 | 6.67 to 6.72 | 1.12 | 0.10 | 0.910 | Cr 73% |
| 168 | 6.69 to 6.74 | 1.30 | 0.17 | 0.909 | Cr 72% |
| 169 | 6.74 to 6.80 | 1.49 | 0.28 | 0.908 | Cr 69% |
| 170 | 6.79 to 6.83 | 1.86 | 0.12 | 0.907 | Cr 64% |
| 171 | 6.82 to 6.87 | 1.93 | 0.17 | 0.906 | Cr 64% |
| 172 | 6.85 to 6.92 | 1.78 | 0.15 | 0.905 | Cr 67% |
| 173 | 6.88 to 6.95 | 1.84 | 0.13 | 0.904 | Cr 64% |
| 174 | 6.91 to 6.97 | 1.78 | 0.16 | 0.903 | Cr 65% |
| 175 | 6.95 to 7.00 | 1.71 | 0.16 | 0.902 | Cr 66% |
| 176 | 6.96 to 7.03 | 1.72 | 0.10 | 0.902 | Cr 67% |
| 177 | 6.98 to 7.05 | 1.62 | 0.11 | 0.901 | Cr 68% |
| 178 | 7.00 to 7.08 | 1.66 | 0.08 | 0.901 | Cr 66% |
| 179 | 7.06 to 7.11 | 1.59 | 0.13 | 0.899 | Cr 68% |
| 180 | 7.12 to 7.14 | 1.57 | 0.14 | 0.898 | Cr 73% |

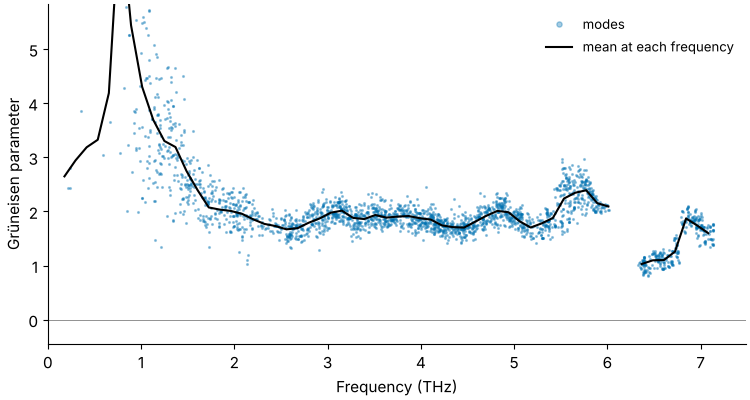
The volume Grüneisen parameters of 2,500 modes of F1 picked at random from the mesh, of which 18 lie outside the plot. A positive one softens as the crystal swells. Modes with a negative one hold 0.0% of the heat capacity at 300 K.

#### Expansion to first order

Warming at a fixed cell builds up a thermal pressure, positive in compression, whose slope with temperature is Σ c·γᵢ/V over the modes, where c is a mode's heat capacity. Letting the cell yield turns that into α = S·Σ c·γ/V. At 300 K, Cv = 2.8810 k per atom and V = 21.719 Å³ per atom, so Cv/V = 1.8314 MPa/K.

| Direction | γ, weighted by heat capacity | Thermal pressure's slope (MPa/K) | α (10⁻⁶/K) |
| --- | --- | --- | --- |
| xx | 2.228 | 4.081 | 19.00 |
| yy | 2.003 | 3.669 | 21.01 |
| zz | 1.932 | 3.539 | 30.27 |
| yz | −0.039 | −0.072 | −4.01 |
| xz | −0.065 | −0.120 | −3.50 |
| xy | 0.014 | 0.026 | 0.50 |

The first three add up to a volume coefficient of 70.3×10⁻⁶/K, and the shears are engineering strains. The tensor's principal values are 18.7, 20.6, 30.9×10⁻⁶/K. Zero-point motion alone swells the static cell by 0.64% in volume. The heat capacity at constant pressure adds T·V·α·C·α, which is 0.1239 k per atom at 300 K.

| T (K) | γ = αBV/Cv | α along a (10⁻⁶/K) | along b | along c | α volume | Volume over the static one (%) | Cp (J/(K mol of atoms)) |
| --- | --- | --- | --- | --- | --- | --- | --- |
| 30 | 2.745 | 0.69 | 11.27 | 5.71 | 17.67 | 0.664 | 4.426 |
| 40 | 2.472 | 2.82 | 13.16 | 9.29 | 25.28 | 0.685 | 7.037 |
| 50 | 2.323 | 5.20 | 14.45 | 12.79 | 32.45 | 0.714 | 9.623 |
| 75 | 2.156 | 10.26 | 16.64 | 19.52 | 46.42 | 0.814 | 14.884 |
| 100 | 2.092 | 13.47 | 18.07 | 23.53 | 55.08 | 0.942 | 18.274 |
| 125 | 2.061 | 15.41 | 19.02 | 25.91 | 60.35 | 1.087 | 20.406 |
| 150 | 2.044 | 16.62 | 19.66 | 27.38 | 63.67 | 1.242 | 21.799 |
| 200 | 2.026 | 17.96 | 20.40 | 29.00 | 67.37 | 1.571 | 23.445 |
| 250 | 2.018 | 18.63 | 20.79 | 29.80 | 69.23 | 1.913 | 24.374 |
| 300 | 2.013 | 19.00 | 21.01 | 30.26 | 70.29 | 2.262 | 24.984 |
| 350 | 2.011 | 19.24 | 21.15 | 30.54 | 70.94 | 2.615 | 25.434 |
| 400 | 2.009 | 19.39 | 21.25 | 30.72 | 71.37 | 2.971 | 25.794 |
| 450 | 2.008 | 19.50 | 21.31 | 30.85 | 71.67 | 3.329 | 26.101 |
| 500 | 2.007 | 19.57 | 21.36 | 30.94 | 71.88 | 3.687 | 26.375 |
| 600 | 2.006 | 19.67 | 21.42 | 31.06 | 72.16 | 4.408 | 26.861 |
| 700 | 2.005 | 19.73 | 21.46 | 31.14 | 72.33 | 5.130 | 27.303 |

Under 30 K the mesh is too coarse for the few modes that count. By 800 K the strain from warming has passed 1.7% in the mean or 3% in one direction, and a theory of first order gives no value.

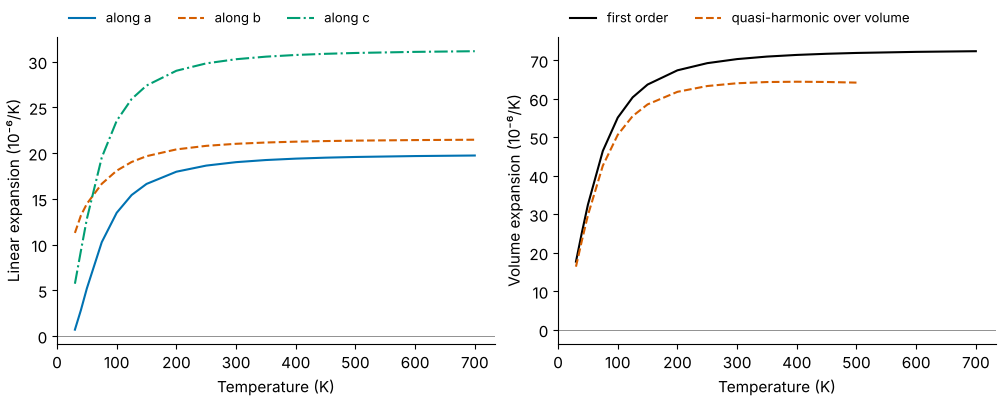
The coefficients of thermal expansion of F1, along the conventional cell's axes to first order (left) and of its volume (right). The first-order curves end before the strain from warming passes 1.7% in the mean or 3% in one direction. The quasi-harmonic curve ends where its least free energy leaves the volumes in the fit, or at 1,000 K.

#### The quasi-harmonic approximation over volume

At each of these volumes the cell's shape and the atoms were relaxed in the static potential, and the phonons were calculated again. Energies are in meV per atom, the static one being measured from the static minimum.

| Change (%) | Volume (Å³/atom) | Static energy | Static pressure (GPa) | Lowest mode (THz) | Mean (THz) | Phonons' free energy at 0 K | 300 K | 600 K | 900 K | In the fit |
| --- | --- | --- | --- | --- | --- | --- | --- | --- | --- | --- |
| 0.0 | 21.719 | 0.00 | 0.000 | 0.21 | 4.048 | 25.11 | −41.17 | −192.24 | −383.36 | yes |
| 1.0 | 21.936 | 0.35 | −0.505 | 0.20 | 3.978 | 24.68 | −42.71 | −195.22 | −387.82 | yes |
| 2.0 | 22.153 | 1.36 | −0.997 | 0.20 | 3.912 | 24.27 | −44.12 | −197.98 | −391.92 | yes |
| 3.5 | 22.479 | 4.13 | −1.710 | 0.13 | 3.821 | 23.70 | −46.25 | −202.14 | −398.13 | yes |
| 5.0 | 22.805 | 8.27 | −2.343 | 0.17 | 3.754 | 23.29 | −47.43 | −204.42 | −401.54 | no |
| 7.0 | 23.239 | 15.69 | −3.112 | 0.17 | 3.671 | 22.77 | −48.93 | −207.32 | −405.86 | no |
| 9.5 | 23.782 | 27.82 | −4.034 | 0.18 | 3.559 | 22.08 | −50.93 | −211.20 | −411.64 | no |

The scan's 2 volumes below the static one aren't shown, and the fit uses 2 of them.

Modes that are imaginary or under 0.1 THz are left out of the sums, and take their entropy with them. So the fit uses the longest run of volumes round the static one in which a real lowest mode keeps a third of its frequency, the share that is left out changes by under 0.05%, the cell relaxed, and the results lie on smooth curves.

The static energy is fitted by a third-order Birch–Murnaghan curve, which gives the calculated pressures within 0.03 GPa, and the phonons' free energy by a parabola, which misses it at 300 K by at most 0.074 meV per atom. Their sum F is least at the equilibrium volume. There B = V·∂²F/∂V², α = (∂s/∂V)/B with s the entropy, and Cp = Cv + T·V·B·α².

| T (K) | Volume (Å³/atom) | B (GPa) | α volume (10⁻⁶/K) | The same to first order | Cp (J/(K mol of atoms)) |
| --- | --- | --- | --- | --- | --- |
| 0 | 21.8524 | 53.6 | 0.0 | 0.0 | 0.000 |
| 50 | 21.8671 | 53.3 | 29.7 | 32.4 | 9.767 |
| 75 | 21.8871 | 53.1 | 42.6 | 46.4 | 15.035 |
| 100 | 21.9128 | 53.0 | 50.6 | 55.1 | 18.399 |
| 125 | 21.9420 | 52.8 | 55.5 | 60.4 | 20.497 |
| 150 | 21.9734 | 52.6 | 58.5 | 63.7 | 21.856 |
| 200 | 22.0397 | 52.3 | 61.8 | 67.4 | 23.440 |
| 250 | 22.1087 | 52.0 | 63.3 | 69.2 | 24.312 |
| 300 | 22.1794 | 51.7 | 64.0 | 70.3 | 24.869 |
| 350 | 22.2505 | 51.5 | 64.3 | 70.9 | 25.264 |
| 400 | 22.3225 | 51.3 | 64.4 | 71.4 | 25.570 |
| 450 | 22.3945 | 51.0 | 64.3 | 71.7 | 25.820 |
| 500 | 22.4664 | 50.8 | 64.2 | 71.9 | 26.033 |

By 600 K the least free energy has left the volumes in the fit, and no value is given.

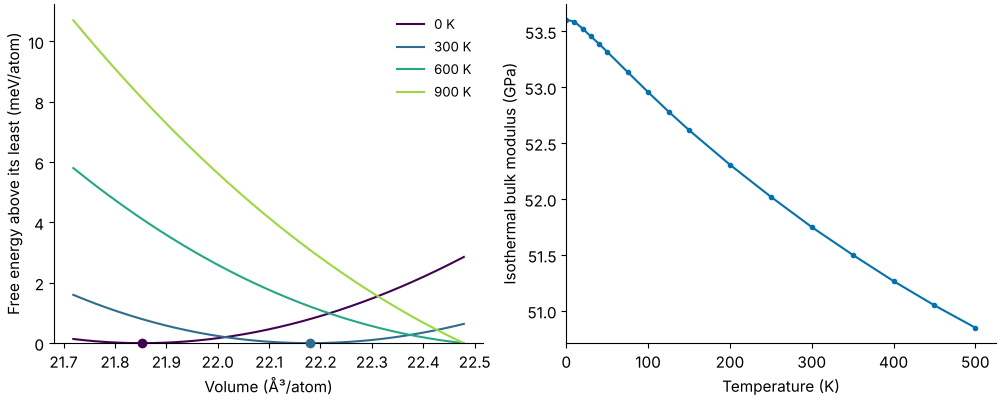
The fitted quasi-harmonic free energy of F1 against volume, each curve measured from its own lowest value, with a dot on each minimum that lies inside the range (left). The bulk modulus is the curvature at the minimum (right). Volumes below the static one aren't shown.

#### Error bars

The first-order calculation was repeated with a supercell of 240 atoms, a mesh of 8×6×2 and strains of ±1.0%. Its lowest mode is 0.33 THz. At 300 K the two runs give the following.

| Run | α along a (10⁻⁶/K) | along b | along c | α volume | γ = αBV/Cv | Static B (GPa) | Cp (J/(K mol of atoms)) | Entropy (J/(K mol of atoms)) |
| --- | --- | --- | --- | --- | --- | --- | --- | --- |
| Main | 19.00 | 21.01 | 30.26 | 70.29 | 2.01 | 52.46 | 24.98 | 39.20 |
| Repeated | 19.25 | 20.84 | 28.10 | 68.19 | 1.98 | 53.05 | 24.94 | 39.20 |

The fit over volume was repeated without an outer volume.

| Fit | B (GPa) | α volume (10⁻⁶/K) |
| --- | --- | --- |
| All volumes | 51.75 | 64.01 |
| Without the smallest | 54.41 | 60.39 |

| Value | Source | Arithmetic | Change |
| --- | --- | --- | --- |
| Volume expansion, first order (10⁻⁶/K) | supercell, mesh and strain | 68.19 − 70.29 | −2.10 |
| Volume expansion, first order (10⁻⁶/K) | the two theories | 64.01 − 70.29 | −6.28 |
| Volume expansion, quasi-harmonic over volume (10⁻⁶/K) | the two theories | 70.29 − 64.01 | 6.28 |
| Volume expansion, quasi-harmonic over volume (10⁻⁶/K) | the fit's range | 60.39 − 64.01 | −3.62 |
| Grüneisen parameter, αBV/Cv | supercell, mesh and strain | 1.98 − 2.01 | −0.03 |
| Grüneisen parameter, αBV/Cv | the two theories | −6.28 × 0.0286, which is BV/Cv in 10⁶ K | −0.18 |
| Cp (J/(K mol of atoms)) | supercell, mesh and strain | 24.94 − 24.98 | −0.04 |
| Cp (J/(K mol of atoms)) | the expansion's bar | 2 × 6.62/70.29 × 1.03, which is Cp − Cv | 0.19 |
| Vibrational entropy (J/(K mol of atoms)) | supercell, mesh and strain | 39.20 − 39.20 | 0.00 |
| Static bulk modulus (GPa) | supercell, mesh and strain | 53.05 − 52.46 | 0.59 |
| Bulk modulus, quasi-harmonic over volume (GPa) | the fit's range | 54.41 − 51.75 | 2.66 |

A value's bar is the root of the sum of the squares of its changes, and at least one in the last place that is printed.

### The polymorph's values

| At 300 K | Value | Error bar | The bar covers |
| --- | --- | --- | --- |
| Volume expansion, first order (10⁻⁶/K) | 70.3 | ±6.6 | supercell, mesh and strain; the two theories |
| Volume expansion, quasi-harmonic over volume (10⁻⁶/K) | 64.0 | ±7.2 | the two theories; the fit's range |
| Grüneisen parameter, αBV/Cv | 2.01 | ±0.18 | supercell, mesh and strain; the two theories |
| Cp (J/(K mol of atoms)) | 24.98 | ±0.19 | supercell, mesh and strain; the expansion's bar |
| Vibrational entropy (J/(K mol of atoms)) | 39.20 | ±0.01 | supercell, mesh and strain |
| Static bulk modulus (GPa) | 52.5 | ±0.6 | supercell, mesh and strain |
| Bulk modulus, quasi-harmonic over volume (GPa) | 51.7 | ±2.7 | the fit's range |
| Cp (J/(g K)) | 0.253 | ±0.002 | supercell, mesh and strain; the expansion's bar |
| Debye temperature of the hot limit, from the mean square frequency (K) | 272 | not calculated | nothing |

The linear expansion of F1 at 300 K, to first order and in 10⁻⁶/K, is:

| Run | Along a | Along b | Along c | Least principal value | Middle | Greatest |
| --- | --- | --- | --- | --- | --- | --- |
| Main | 19.0 | 21.0 | 30.3 | 18.7 | 20.6 | 30.9 |
| Repeated with other settings | 19.3 | 20.8 | 28.1 | 19.1 | 20.4 | 28.7 |

As a test, six supercells were drawn from the harmonic phonons' own distribution of displacements, with zero-point motion. This is the rms force that the harmonic constants miss in them, as a share of the whole, at the first of 100, 300 and 600 K where it passes 40%. A large share need not shift an element's mean frequency much.

| T (K) | All atoms of F1 | Cr | Se | Yb | U |
| --- | --- | --- | --- | --- | --- |
| 600 | 39% | 37% | 38% | 43% | 43% |

No bar covers anharmonicity beyond the quasi-harmonic level or the functional's error. The potential has no spins, so magnetic order, its heat capacity and its coupling to the lattice are left out. For Yb in F1 43% of the rms force isn't harmonic at 600 K, so that element's motion is rough from there. No separate long-range electric term is added to the phonons, so the splitting of longitudinal from transverse optical modes is missing at Γ and rough near it. Values above room temperature assume that the phase survives. The electrons' heat capacity is left out.

## Thermal conductivity of the lattice of polymorph F1

The potential here is PET-OMat (pet-omat-s v1.0.0), an open one that learned PBE and covers these elements. It has no spin–orbit coupling, and no bar covers that. U is given a mass of 238.03, and the heat and damage of radioactive decay are left out.

Phonons carry heat in two ways. Each mode travels as a particle until it is scattered, which gives κ = Σ c·v·v·τ/V from its heat capacity c, group velocity v and lifetime τ. Where branches lie closer together than their widths, heat also passes between them like a wave. That second part, the coherence, comes from the terms of the Green–Kubo formula that join two different branches at one wave vector, each weighted by a Lorentzian of their difference in frequency with the sum of their widths. It is negligible in simple crystals, but its share grows with temperature, and it can dominate in large or soft cells. Both need the modes' widths, and so the cubic part of the energy.

Polymorph F1's values are those of ordering F1-4 (P1, 60 atoms) alone. It stands for 100% of the weight at 300 K, which is its own and that of any other orderings that weren't calculated and are assigned to it. It is periodic, so disorder among the sites isn't included.

### Polymorph F1

The structure (60 atoms in the primitive cell) is at rest in the potential, and its harmonic constants come from a supercell of 360 atoms.

#### How anharmonic it is

Six supercells were drawn at each temperature from the harmonic phonons' own distribution of displacements, with zero-point motion and without modes under 0.3 THz. The measure is the rms of the force that the harmonic constants miss, over the rms of the whole force. Perturbation theory is taken here to be rough where that passes 0.4.

| T (K) | All atoms | Cr | Se | Yb | U |
| --- | --- | --- | --- | --- | --- |
| 100 | 0.175 | 0.170 | 0.172 | 0.209 | 0.176 |
| 300 | 0.272 | 0.278 | 0.256 | 0.342 | 0.285 |
| 600 | 0.390 | 0.374 | 0.381 | 0.434 | 0.426 |

#### Third-order force constants

Each atom of the primitive cell was moved by ±0.03 Å along each axis, together with each atom within 6.06 Å of it, in a supercell of 240 atoms. That took 93,744 supercells. From the force F on a third atom, Φ = −[F(+,+) − F(+,−) − F(−,+) + F(−,−)]/(4h²), where h is the step. The constants were kept for the 53,700 ordered sets of three atoms, the first in the primitive cell, that all lie within that range of one another. They should not depend on the order of the three, and averaging over the orders changed them by 3.59%. They should also sum to zero over any one atom, since moving the whole crystal costs nothing. The cut-off breaks that rule slightly, and restoring it changed them by 2.94%.

#### Widths

A mode decays into two others, or merges with one, at a rate given by the golden rule, and its width is that rate over 2π. The sum runs over a mesh of 90 wave vectors, of which 46 are distinct, with tetrahedra for the conservation of energy. Natural isotopes add a width that doesn't depend on temperature. Widths here are full widths in THz, and a lifetime is τ = 1/(2π × width). These are the optical modes at Γ. The rule fails for a mode that is wider than its frequency, and overstates the isotopes' width in a flat branch. No separate long-range electric term is added to the phonons, so the splitting of longitudinal from transverse optical modes is missing at Γ and rough near it.

| Mode | THz | Width at 100 K | 300 K | 600 K | From isotopes | Lifetime at 300 K (ps) |
| --- | --- | --- | --- | --- | --- | --- |
| 4 | 0.64 | 0.0259 | 0.0829 | 0.1669 | 0.0000 | 1.92 |
| 5 | 0.67 | 0.0428 | 0.1370 | 0.2758 | 0.0000 | 1.16 |
| 6 | 0.79 | 0.0249 | 0.0805 | 0.1622 | 0.0000 | 1.98 |
| 7 | 1.03 | 0.0226 | 0.0747 | 0.1510 | 0.0000 | 2.13 |
| 8 | 1.08 | 0.0193 | 0.0665 | 0.1349 | 0.0000 | 2.39 |
| 9 | 1.12 | 0.0117 | 0.0416 | 0.0847 | 0.0000 | 3.82 |
| 10 | 1.14 | 0.0382 | 0.1247 | 0.2517 | 0.0001 | 1.27 |
| 11 | 1.15 | 0.0501 | 0.1635 | 0.3298 | 0.0001 | 0.973 |
| 12 | 1.15 | 0.0149 | 0.0510 | 0.1035 | 0.0000 | 3.12 |
| 13 | 1.24 | 0.0302 | 0.0999 | 0.2019 | 0.0001 | 1.59 |
| 14 | 1.27 | 0.0196 | 0.0668 | 0.1353 | 0.0001 | 2.38 |
| 15 | 1.32 | 0.0244 | 0.0810 | 0.1637 | 0.0001 | 1.96 |
| 16 | 1.34 | 0.0154 | 0.0527 | 0.1069 | 0.0000 | 3.02 |
| 17 | 1.45 | 0.0304 | 0.1003 | 0.2027 | 0.0001 | 1.58 |
| 18 | 1.52 | 0.0283 | 0.0931 | 0.1881 | 0.0001 | 1.71 |
| 19 | 1.57 | 0.0175 | 0.0586 | 0.1186 | 0.0001 | 2.71 |
| 20 | 1.58 | 0.0197 | 0.0664 | 0.1344 | 0.0002 | 2.39 |
| 21 | 1.62 | 0.0212 | 0.0707 | 0.1430 | 0.0001 | 2.25 |
| 22 | 1.68 | 0.0175 | 0.0586 | 0.1185 | 0.0001 | 2.71 |
| 23 | 1.82 | 0.0206 | 0.0676 | 0.1364 | 0.0001 | 2.35 |
| 24 | 1.85 | 0.0523 | 0.1648 | 0.3314 | 0.0001 | 0.965 |
| 25 | 1.87 | 0.0494 | 0.1542 | 0.3099 | 0.0002 | 1.03 |
| 26 | 1.93 | 0.0414 | 0.1294 | 0.2600 | 0.0002 | 1.23 |
| 27 | 1.96 | 0.0465 | 0.1476 | 0.2970 | 0.0005 | 1.08 |
| 28 | 1.99 | 0.0290 | 0.0960 | 0.1940 | 0.0004 | 1.65 |
| 29 | 2.02 | 0.0694 | 0.2170 | 0.4359 | 0.0006 | 0.732 |
| 30 | 2.05 | 0.0363 | 0.1156 | 0.2328 | 0.0003 | 1.37 |
| 31 | 2.08 | 0.0297 | 0.0960 | 0.1936 | 0.0003 | 1.65 |
| 32 | 2.10 | 0.0378 | 0.1219 | 0.2458 | 0.0006 | 1.30 |
| 33 | 2.19 | 0.0194 | 0.0646 | 0.1306 | 0.0003 | 2.45 |
| 34 | 2.34 | 0.0331 | 0.1096 | 0.2216 | 0.0002 | 1.45 |
| 35 | 2.35 | 0.0184 | 0.0615 | 0.1245 | 0.0002 | 2.58 |
| 36 | 2.37 | 0.0505 | 0.1628 | 0.3281 | 0.0002 | 0.977 |
| 37 | 2.46 | 0.0401 | 0.1298 | 0.2618 | 0.0002 | 1.22 |
| 38 | 2.49 | 0.0408 | 0.1308 | 0.2636 | 0.0001 | 1.22 |
| 39 | 2.50 | 0.0393 | 0.1230 | 0.2472 | 0.0002 | 1.29 |
| 40 | 2.54 | 0.0352 | 0.1120 | 0.2255 | 0.0004 | 1.42 |
| 41 | 2.61 | 0.0420 | 0.1317 | 0.2648 | 0.0006 | 1.20 |
| 42 | 2.64 | 0.0313 | 0.1007 | 0.2030 | 0.0008 | 1.57 |
| 43 | 2.67 | 0.0300 | 0.0968 | 0.1952 | 0.0012 | 1.62 |
| 44 | 2.77 | 0.0409 | 0.1309 | 0.2637 | 0.0008 | 1.21 |
| 45 | 2.78 | 0.0362 | 0.1158 | 0.2332 | 0.0004 | 1.37 |
| 46 | 2.81 | 0.0339 | 0.1076 | 0.2165 | 0.0009 | 1.47 |
| 47 | 2.83 | 0.0232 | 0.0744 | 0.1498 | 0.0011 | 2.11 |
| 48 | 2.91 | 0.0214 | 0.0693 | 0.1397 | 0.0007 | 2.27 |
| 49 | 2.92 | 0.0514 | 0.1647 | 0.3317 | 0.0017 | 0.956 |
| 50 | 2.99 | 0.0411 | 0.1336 | 0.2694 | 0.0016 | 1.18 |
| 51 | 3.00 | 0.0392 | 0.1228 | 0.2469 | 0.0014 | 1.28 |
| 52 | 3.03 | 0.0554 | 0.1809 | 0.3651 | 0.0015 | 0.873 |
| 53 | 3.04 | 0.0301 | 0.0957 | 0.1926 | 0.0016 | 1.64 |
| 54 | 3.09 | 0.0401 | 0.1279 | 0.2575 | 0.0018 | 1.23 |
| 55 | 3.09 | 0.0344 | 0.1107 | 0.2231 | 0.0016 | 1.42 |
| 56 | 3.10 | 0.0580 | 0.1787 | 0.3585 | 0.0029 | 0.876 |
| 57 | 3.12 | 0.0575 | 0.1826 | 0.3674 | 0.0018 | 0.863 |
| 58 | 3.15 | 0.0441 | 0.1377 | 0.2767 | 0.0024 | 1.14 |
| 59 | 3.22 | 0.0714 | 0.2209 | 0.4432 | 0.0030 | 0.711 |
| 60 | 3.23 | 0.0398 | 0.1269 | 0.2555 | 0.0020 | 1.23 |
| 61 | 3.26 | 0.0346 | 0.1085 | 0.2181 | 0.0063 | 1.39 |
| 62 | 3.27 | 0.0475 | 0.1514 | 0.3049 | 0.0031 | 1.03 |
| 63 | 3.28 | 0.0493 | 0.1538 | 0.3090 | 0.0015 | 1.02 |
| 64 | 3.36 | 0.0393 | 0.1245 | 0.2505 | 0.0049 | 1.23 |
| 65 | 3.42 | 0.0569 | 0.1757 | 0.3525 | 0.0042 | 0.885 |
| 66 | 3.43 | 0.0466 | 0.1461 | 0.2936 | 0.0028 | 1.07 |
| 67 | 3.45 | 0.0453 | 0.1419 | 0.2852 | 0.0025 | 1.10 |
| 68 | 3.50 | 0.0820 | 0.2549 | 0.5117 | 0.0016 | 0.621 |
| 69 | 3.52 | 0.0360 | 0.1140 | 0.2294 | 0.0037 | 1.35 |
| 70 | 3.53 | 0.0385 | 0.1192 | 0.2393 | 0.0029 | 1.30 |
| 71 | 3.56 | 0.1021 | 0.3153 | 0.6326 | 0.0035 | 0.499 |
| 72 | 3.59 | 0.0437 | 0.1377 | 0.2770 | 0.0043 | 1.12 |
| 73 | 3.66 | 0.0422 | 0.1315 | 0.2640 | 0.0029 | 1.18 |
| 74 | 3.70 | 0.0423 | 0.1310 | 0.2629 | 0.0047 | 1.17 |
| 75 | 3.76 | 0.0482 | 0.1484 | 0.2978 | 0.0041 | 1.04 |
| 76 | 3.78 | 0.0359 | 0.1117 | 0.2243 | 0.0024 | 1.40 |
| 77 | 3.79 | 0.0357 | 0.1101 | 0.2209 | 0.0023 | 1.42 |
| 78 | 3.80 | 0.0481 | 0.1494 | 0.2999 | 0.0036 | 1.04 |
| 79 | 3.84 | 0.0390 | 0.1197 | 0.2401 | 0.0021 | 1.31 |
| 80 | 3.85 | 0.0411 | 0.1279 | 0.2568 | 0.0040 | 1.21 |
| 81 | 3.86 | 0.0365 | 0.1129 | 0.2266 | 0.0028 | 1.38 |
| 82 | 3.88 | 0.0453 | 0.1389 | 0.2785 | 0.0026 | 1.12 |
| 83 | 3.90 | 0.0295 | 0.0957 | 0.1931 | 0.0034 | 1.61 |
| 84 | 3.94 | 0.0659 | 0.1995 | 0.3995 | 0.0029 | 0.786 |
| 85 | 3.97 | 0.0387 | 0.1173 | 0.2350 | 0.0028 | 1.33 |
| 86 | 3.97 | 0.0604 | 0.1820 | 0.3644 | 0.0043 | 0.854 |
| 87 | 4.06 | 0.0407 | 0.1250 | 0.2506 | 0.0044 | 1.23 |
| 88 | 4.06 | 0.0572 | 0.1720 | 0.3443 | 0.0040 | 0.904 |
| 89 | 4.09 | 0.0380 | 0.1157 | 0.2319 | 0.0045 | 1.32 |
| 90 | 4.10 | 0.0688 | 0.2045 | 0.4089 | 0.0037 | 0.764 |
| 91 | 4.13 | 0.0396 | 0.1220 | 0.2449 | 0.0030 | 1.27 |
| 92 | 4.15 | 0.0371 | 0.1141 | 0.2290 | 0.0040 | 1.35 |
| 93 | 4.15 | 0.0262 | 0.0810 | 0.1626 | 0.0065 | 1.82 |
| 94 | 4.18 | 0.0339 | 0.1028 | 0.2059 | 0.0072 | 1.45 |
| 95 | 4.18 | 0.0882 | 0.2612 | 0.5219 | 0.0079 | 0.591 |
| 96 | 4.22 | 0.0388 | 0.1159 | 0.2318 | 0.0048 | 1.32 |
| 97 | 4.24 | 0.0385 | 0.1169 | 0.2342 | 0.0075 | 1.28 |
| 98 | 4.25 | 0.0416 | 0.1235 | 0.2468 | 0.0064 | 1.23 |
| 99 | 4.27 | 0.0319 | 0.0969 | 0.1941 | 0.0059 | 1.55 |
| 100 | 4.28 | 0.0769 | 0.2273 | 0.4542 | 0.0072 | 0.679 |
| 101 | 4.32 | 0.0599 | 0.1767 | 0.3529 | 0.0067 | 0.868 |
| 102 | 4.36 | 0.0618 | 0.1804 | 0.3600 | 0.0075 | 0.847 |
| 103 | 4.38 | 0.0323 | 0.0976 | 0.1955 | 0.0041 | 1.56 |
| 104 | 4.38 | 0.0435 | 0.1305 | 0.2610 | 0.0081 | 1.15 |
| 105 | 4.47 | 0.0489 | 0.1462 | 0.2925 | 0.0069 | 1.04 |
| 106 | 4.49 | 0.0315 | 0.0948 | 0.1897 | 0.0032 | 1.62 |
| 107 | 4.55 | 0.0466 | 0.1381 | 0.2760 | 0.0045 | 1.12 |
| 108 | 4.56 | 0.0551 | 0.1632 | 0.3261 | 0.0063 | 0.939 |
| 109 | 4.59 | 0.0539 | 0.1601 | 0.3200 | 0.0039 | 0.970 |
| 110 | 4.63 | 0.0513 | 0.1567 | 0.3142 | 0.0068 | 0.973 |
| 111 | 4.65 | 0.0581 | 0.1714 | 0.3424 | 0.0038 | 0.909 |
| 112 | 4.67 | 0.0513 | 0.1533 | 0.3067 | 0.0065 | 0.996 |
| 113 | 4.71 | 0.0761 | 0.2195 | 0.4374 | 0.0042 | 0.711 |
| 114 | 4.76 | 0.0650 | 0.1878 | 0.3744 | 0.0057 | 0.822 |
| 115 | 4.77 | 0.0522 | 0.1520 | 0.3032 | 0.0102 | 0.981 |
| 116 | 4.79 | 0.0466 | 0.1348 | 0.2686 | 0.0095 | 1.10 |
| 117 | 4.80 | 0.0714 | 0.2057 | 0.4098 | 0.0076 | 0.746 |
| 118 | 4.86 | 0.0437 | 0.1277 | 0.2550 | 0.0038 | 1.21 |
| 119 | 4.88 | 0.0723 | 0.2111 | 0.4212 | 0.0038 | 0.741 |
| 120 | 4.88 | 0.1016 | 0.2915 | 0.5805 | 0.0036 | 0.539 |
| 121 | 4.95 | 0.0614 | 0.1743 | 0.3467 | 0.0090 | 0.868 |
| 122 | 4.98 | 0.0496 | 0.1413 | 0.2811 | 0.0079 | 1.07 |
| 123 | 5.02 | 0.0690 | 0.1948 | 0.3873 | 0.0121 | 0.769 |
| 124 | 5.06 | 0.0499 | 0.1417 | 0.2819 | 0.0108 | 1.04 |
| 125 | 5.08 | 0.0477 | 0.1352 | 0.2690 | 0.0135 | 1.07 |
| 126 | 5.11 | 0.0494 | 0.1399 | 0.2783 | 0.0055 | 1.09 |
| 127 | 5.13 | 0.1078 | 0.3026 | 0.6013 | 0.0071 | 0.514 |
| 128 | 5.20 | 0.0409 | 0.1148 | 0.2282 | 0.0075 | 1.30 |
| 129 | 5.24 | 0.0497 | 0.1431 | 0.2852 | 0.0033 | 1.09 |
| 130 | 5.25 | 0.0455 | 0.1283 | 0.2551 | 0.0042 | 1.20 |
| 131 | 5.30 | 0.0408 | 0.1159 | 0.2305 | 0.0091 | 1.27 |
| 132 | 5.31 | 0.0378 | 0.1106 | 0.2207 | 0.0045 | 1.38 |
| 133 | 5.32 | 0.0460 | 0.1303 | 0.2591 | 0.0040 | 1.19 |
| 134 | 5.34 | 0.0536 | 0.1508 | 0.2997 | 0.0133 | 0.970 |
| 135 | 5.36 | 0.0349 | 0.1020 | 0.2035 | 0.0137 | 1.38 |
| 136 | 5.40 | 0.0421 | 0.1180 | 0.2344 | 0.0104 | 1.24 |
| 137 | 5.41 | 0.0504 | 0.1452 | 0.2894 | 0.0067 | 1.05 |
| 138 | 5.44 | 0.0472 | 0.1348 | 0.2684 | 0.0073 | 1.12 |
| 139 | 5.46 | 0.0499 | 0.1423 | 0.2833 | 0.0064 | 1.07 |
| 140 | 5.49 | 0.0539 | 0.1515 | 0.3010 | 0.0089 | 0.992 |
| 141 | 5.53 | 0.0553 | 0.1562 | 0.3106 | 0.0068 | 0.976 |
| 142 | 5.54 | 0.0497 | 0.1405 | 0.2794 | 0.0073 | 1.08 |
| 143 | 5.55 | 0.0549 | 0.1543 | 0.3067 | 0.0105 | 0.966 |
| 144 | 5.56 | 0.0516 | 0.1442 | 0.2863 | 0.0141 | 1.01 |
| 145 | 5.58 | 0.0496 | 0.1394 | 0.2771 | 0.0076 | 1.08 |
| 146 | 5.60 | 0.0636 | 0.1775 | 0.3524 | 0.0207 | 0.803 |
| 147 | 5.62 | 0.0484 | 0.1342 | 0.2664 | 0.0274 | 0.984 |
| 148 | 5.63 | 0.0406 | 0.1149 | 0.2284 | 0.0068 | 1.31 |
| 149 | 5.68 | 0.0439 | 0.1233 | 0.2450 | 0.0061 | 1.23 |
| 150 | 5.71 | 0.0601 | 0.1657 | 0.3285 | 0.0215 | 0.851 |
| 151 | 5.73 | 0.0642 | 0.1775 | 0.3522 | 0.0270 | 0.778 |
| 152 | 5.79 | 0.0522 | 0.1448 | 0.2875 | 0.0189 | 0.972 |
| 153 | 5.80 | 0.0342 | 0.0955 | 0.1896 | 0.0127 | 1.47 |
| 154 | 5.84 | 0.0611 | 0.1688 | 0.3347 | 0.0223 | 0.833 |
| 155 | 5.94 | 0.0554 | 0.1528 | 0.3030 | 0.0085 | 0.987 |
| 156 | 6.00 | 0.0574 | 0.1582 | 0.3137 | 0.0103 | 0.944 |
| 157 | 6.33 | 0.0375 | 0.1011 | 0.1999 | 0.0017 | 1.55 |
| 158 | 6.34 | 0.0455 | 0.1216 | 0.2403 | 0.0051 | 1.26 |
| 159 | 6.38 | 0.0446 | 0.1200 | 0.2374 | 0.0328 | 1.04 |
| 160 | 6.39 | 0.0417 | 0.1112 | 0.2196 | 0.1603 | 0.586 |
| 161 | 6.42 | 0.0439 | 0.1179 | 0.2331 | 0.0060 | 1.28 |
| 162 | 6.47 | 0.0439 | 0.1179 | 0.2331 | 0.0046 | 1.30 |
| 163 | 6.51 | 0.0425 | 0.1136 | 0.2244 | 0.0112 | 1.28 |
| 164 | 6.52 | 0.0362 | 0.0960 | 0.1895 | 0.0176 | 1.40 |
| 165 | 6.61 | 0.0351 | 0.0928 | 0.1832 | 0.0165 | 1.46 |
| 166 | 6.65 | 0.0331 | 0.0874 | 0.1724 | 0.0126 | 1.59 |
| 167 | 6.71 | 0.0446 | 0.1182 | 0.2333 | 0.0535 | 0.927 |
| 168 | 6.73 | 0.0377 | 0.0991 | 0.1955 | 0.0137 | 1.41 |
| 169 | 6.77 | 0.0401 | 0.1051 | 0.2073 | 0.0144 | 1.33 |
| 170 | 6.82 | 0.0338 | 0.0892 | 0.1760 | 0.0213 | 1.44 |
| 171 | 6.86 | 0.0282 | 0.0749 | 0.1478 | 0.0985 | 0.918 |
| 172 | 6.92 | 0.0443 | 0.1159 | 0.2284 | 0.0148 | 1.22 |
| 173 | 6.94 | 0.0256 | 0.0673 | 0.1327 | 0.0477 | 1.38 |
| 174 | 6.95 | 0.0235 | 0.0617 | 0.1216 | 0.0337 | 1.67 |
| 175 | 6.99 | 0.0441 | 0.1147 | 0.2259 | 0.0179 | 1.20 |
| 176 | 7.01 | 0.0174 | 0.0453 | 0.0893 | 0.0466 | 1.73 |
| 177 | 7.05 | 0.0379 | 0.0987 | 0.1944 | 0.0091 | 1.48 |
| 178 | 7.07 | 0.0213 | 0.0556 | 0.1095 | 0.0622 | 1.35 |
| 179 | 7.12 | 0.0452 | 0.1174 | 0.2312 | 0.0000 | 1.36 |
| 180 | 7.14 | 0.0358 | 0.0927 | 0.1826 | 0.0000 | 1.72 |

Over the whole mesh at 300 K, with the branches numbered by frequency and the means weighted by heat capacity:

| Branch | Mean THz | Heat capacity (kJ/(m³ K)) | Mean speed (km/s) | Mean width (THz) | Particle conductivity (mW/(m K)) |
| --- | --- | --- | --- | --- | --- |
| 1 | 0.73 | 10.5 | 0.888 | 0.1319 | 24.0 |
| 2 | 0.83 | 10.5 | 0.866 | 0.0865 | 25.5 |
| 3 | 0.91 | 10.5 | 0.784 | 0.0755 | 13.1 |
| 4 | 0.95 | 10.6 | 0.815 | 0.0643 | 18.1 |
| 5 | 1.00 | 10.6 | 0.739 | 0.0698 | 20.7 |
| 6 | 1.07 | 10.6 | 0.625 | 0.0675 | 6.0 |
| 7 | 1.11 | 10.6 | 0.436 | 0.0706 | 3.1 |
| 8 | 1.15 | 10.6 | 0.521 | 0.0736 | 3.4 |
| 9 | 1.19 | 10.6 | 0.529 | 0.0691 | 3.3 |
| 10 | 1.23 | 10.6 | 0.388 | 0.0709 | 1.6 |
| 11 | 1.27 | 10.6 | 0.418 | 0.0689 | 1.8 |
| 12 | 1.31 | 10.6 | 0.397 | 0.0703 | 1.8 |
| 13 | 1.36 | 10.6 | 0.439 | 0.0762 | 1.9 |
| 14 | 1.40 | 10.6 | 0.293 | 0.0720 | 0.9 |
| 15 | 1.43 | 10.5 | 0.309 | 0.0689 | 2.0 |
| 16 | 1.47 | 10.5 | 0.252 | 0.0676 | 0.8 |
| 17 | 1.50 | 10.5 | 0.221 | 0.0700 | 0.7 |
| 18 | 1.54 | 10.5 | 0.251 | 0.0702 | 0.8 |
| 19 | 1.57 | 10.5 | 0.369 | 0.0861 | 1.3 |
| 20 | 1.63 | 10.5 | 0.395 | 0.0853 | 1.4 |
| 21 | 1.67 | 10.5 | 0.374 | 0.0881 | 1.0 |
| 22 | 1.72 | 10.5 | 0.305 | 0.1007 | 0.7 |
| 23 | 1.76 | 10.5 | 0.371 | 0.1112 | 0.9 |
| 24 | 1.80 | 10.5 | 0.348 | 0.1032 | 1.0 |
| 25 | 1.87 | 10.5 | 0.260 | 0.1101 | 0.6 |
| 26 | 1.93 | 10.5 | 0.319 | 0.1280 | 0.7 |
| 27 | 1.96 | 10.5 | 0.301 | 0.1166 | 0.6 |
| 28 | 1.99 | 10.5 | 0.280 | 0.1311 | 0.5 |
| 29 | 2.02 | 10.5 | 0.332 | 0.1236 | 0.7 |
| 30 | 2.05 | 10.5 | 0.266 | 0.1280 | 0.4 |
| 31 | 2.09 | 10.5 | 0.249 | 0.1255 | 0.4 |
| 32 | 2.12 | 10.5 | 0.241 | 0.1305 | 0.3 |
| 33 | 2.16 | 10.5 | 0.259 | 0.1304 | 0.4 |
| 34 | 2.23 | 10.5 | 0.408 | 0.1133 | 1.3 |
| 35 | 2.27 | 10.5 | 0.418 | 0.1142 | 1.1 |
| 36 | 2.31 | 10.5 | 0.417 | 0.1159 | 1.1 |
| 37 | 2.45 | 10.5 | 0.390 | 0.1279 | 0.8 |
| 38 | 2.49 | 10.5 | 0.447 | 0.1319 | 1.2 |
| 39 | 2.54 | 10.4 | 0.406 | 0.1214 | 1.1 |
| 40 | 2.58 | 10.4 | 0.276 | 0.1187 | 0.5 |
| 41 | 2.61 | 10.4 | 0.347 | 0.1220 | 0.7 |
| 42 | 2.64 | 10.4 | 0.395 | 0.1219 | 1.0 |
| 43 | 2.67 | 10.4 | 0.411 | 0.1207 | 1.1 |
| 44 | 2.72 | 10.4 | 0.412 | 0.1269 | 1.0 |
| 45 | 2.76 | 10.4 | 0.437 | 0.1308 | 1.3 |
| 46 | 2.79 | 10.4 | 0.462 | 0.1279 | 1.4 |
| 47 | 2.83 | 10.4 | 0.352 | 0.1350 | 0.7 |
| 48 | 2.86 | 10.4 | 0.397 | 0.1457 | 0.8 |
| 49 | 2.90 | 10.4 | 0.380 | 0.1517 | 0.7 |
| 50 | 2.93 | 10.4 | 0.387 | 0.1363 | 0.9 |
| 51 | 2.96 | 10.4 | 0.405 | 0.1389 | 0.9 |
| 52 | 2.99 | 10.4 | 0.340 | 0.1282 | 0.7 |
| 53 | 3.03 | 10.4 | 0.345 | 0.1295 | 0.6 |
| 54 | 3.06 | 10.4 | 0.372 | 0.1319 | 0.8 |
| 55 | 3.09 | 10.4 | 0.328 | 0.1332 | 0.7 |
| 56 | 3.12 | 10.4 | 0.321 | 0.1521 | 0.6 |
| 57 | 3.16 | 10.4 | 0.335 | 0.1545 | 0.6 |
| 58 | 3.19 | 10.4 | 0.297 | 0.1592 | 0.5 |
| 59 | 3.22 | 10.4 | 0.366 | 0.1444 | 0.7 |
| 60 | 3.25 | 10.4 | 0.308 | 0.1473 | 0.5 |
| 61 | 3.28 | 10.4 | 0.236 | 0.1343 | 0.3 |
| 62 | 3.31 | 10.4 | 0.276 | 0.1391 | 0.4 |
| 63 | 3.34 | 10.3 | 0.293 | 0.1405 | 0.5 |
| 64 | 3.38 | 10.3 | 0.237 | 0.1395 | 0.3 |
| 65 | 3.42 | 10.3 | 0.308 | 0.1353 | 0.6 |
| 66 | 3.44 | 10.3 | 0.256 | 0.1473 | 0.5 |
| 67 | 3.48 | 10.3 | 0.254 | 0.1486 | 0.4 |
| 68 | 3.50 | 10.3 | 0.262 | 0.1489 | 0.4 |
| 69 | 3.53 | 10.3 | 0.255 | 0.1447 | 0.4 |
| 70 | 3.56 | 10.3 | 0.249 | 0.1437 | 0.4 |
| 71 | 3.58 | 10.3 | 0.217 | 0.1445 | 0.3 |
| 72 | 3.60 | 10.3 | 0.257 | 0.1474 | 0.4 |
| 73 | 3.63 | 10.3 | 0.209 | 0.1418 | 0.2 |
| 74 | 3.67 | 10.3 | 0.216 | 0.1390 | 0.3 |
| 75 | 3.70 | 10.3 | 0.276 | 0.1310 | 0.5 |
| 76 | 3.73 | 10.3 | 0.256 | 0.1396 | 0.5 |
| 77 | 3.76 | 10.3 | 0.218 | 0.1402 | 0.3 |
| 78 | 3.79 | 10.3 | 0.218 | 0.1378 | 0.3 |
| 79 | 3.81 | 10.3 | 0.226 | 0.1394 | 0.3 |
| 80 | 3.84 | 10.3 | 0.238 | 0.1447 | 0.3 |
| 81 | 3.88 | 10.3 | 0.321 | 0.1381 | 0.5 |
| 82 | 3.90 | 10.3 | 0.286 | 0.1433 | 0.5 |
| 83 | 3.93 | 10.3 | 0.346 | 0.1528 | 0.6 |
| 84 | 3.96 | 10.2 | 0.283 | 0.1506 | 0.4 |
| 85 | 3.99 | 10.2 | 0.262 | 0.1568 | 0.4 |
| 86 | 4.01 | 10.2 | 0.264 | 0.1578 | 0.4 |
| 87 | 4.04 | 10.2 | 0.321 | 0.1710 | 0.5 |
| 88 | 4.06 | 10.2 | 0.208 | 0.1760 | 0.2 |
| 89 | 4.08 | 10.2 | 0.193 | 0.1727 | 0.2 |
| 90 | 4.11 | 10.2 | 0.178 | 0.1606 | 0.1 |
| 91 | 4.13 | 10.2 | 0.205 | 0.1682 | 0.2 |
| 92 | 4.15 | 10.2 | 0.174 | 0.1437 | 0.1 |
| 93 | 4.17 | 10.2 | 0.196 | 0.1507 | 0.2 |
| 94 | 4.19 | 10.2 | 0.174 | 0.1479 | 0.2 |
| 95 | 4.21 | 10.2 | 0.178 | 0.1516 | 0.1 |
| 96 | 4.23 | 10.2 | 0.168 | 0.1479 | 0.1 |
| 97 | 4.25 | 10.2 | 0.218 | 0.1415 | 0.2 |
| 98 | 4.27 | 10.2 | 0.188 | 0.1477 | 0.2 |
| 99 | 4.29 | 10.2 | 0.175 | 0.1432 | 0.2 |
| 100 | 4.31 | 10.2 | 0.229 | 0.1418 | 0.3 |
| 101 | 4.34 | 10.2 | 0.198 | 0.1351 | 0.2 |
| 102 | 4.37 | 10.2 | 0.206 | 0.1471 | 0.2 |
| 103 | 4.39 | 10.2 | 0.242 | 0.1373 | 0.3 |
| 104 | 4.42 | 10.2 | 0.207 | 0.1408 | 0.2 |
| 105 | 4.44 | 10.2 | 0.196 | 0.1430 | 0.2 |
| 106 | 4.46 | 10.2 | 0.209 | 0.1480 | 0.2 |
| 107 | 4.49 | 10.2 | 0.207 | 0.1496 | 0.2 |
| 108 | 4.52 | 10.1 | 0.243 | 0.1494 | 0.2 |
| 109 | 4.55 | 10.1 | 0.233 | 0.1551 | 0.2 |
| 110 | 4.59 | 10.1 | 0.269 | 0.1570 | 0.3 |
| 111 | 4.62 | 10.1 | 0.211 | 0.1559 | 0.2 |
| 112 | 4.64 | 10.1 | 0.231 | 0.1555 | 0.2 |
| 113 | 4.67 | 10.1 | 0.207 | 0.1576 | 0.2 |
| 114 | 4.70 | 10.1 | 0.228 | 0.1604 | 0.2 |
| 115 | 4.74 | 10.1 | 0.193 | 0.1610 | 0.2 |
| 116 | 4.76 | 10.1 | 0.203 | 0.1701 | 0.2 |
| 117 | 4.78 | 10.1 | 0.164 | 0.1767 | 0.1 |
| 118 | 4.81 | 10.1 | 0.153 | 0.1741 | 0.1 |
| 119 | 4.84 | 10.1 | 0.164 | 0.1807 | 0.1 |
| 120 | 4.88 | 10.1 | 0.181 | 0.1846 | 0.1 |
| 121 | 4.91 | 10.1 | 0.195 | 0.1819 | 0.2 |
| 122 | 4.94 | 10.1 | 0.178 | 0.1784 | 0.1 |
| 123 | 4.98 | 10.1 | 0.219 | 0.1692 | 0.2 |
| 124 | 5.00 | 10.0 | 0.267 | 0.1852 | 0.4 |
| 125 | 5.02 | 10.0 | 0.229 | 0.1838 | 0.2 |
| 126 | 5.05 | 10.0 | 0.226 | 0.1804 | 0.2 |
| 127 | 5.07 | 10.0 | 0.266 | 0.1759 | 0.3 |
| 128 | 5.10 | 10.0 | 0.237 | 0.1730 | 0.2 |
| 129 | 5.12 | 10.0 | 0.381 | 0.1585 | 0.9 |
| 130 | 5.15 | 10.0 | 0.379 | 0.1611 | 0.8 |
| 131 | 5.17 | 10.0 | 0.347 | 0.1604 | 0.6 |
| 132 | 5.20 | 10.0 | 0.410 | 0.1684 | 0.9 |
| 133 | 5.31 | 10.0 | 0.147 | 0.1988 | 0.1 |
| 134 | 5.35 | 10.0 | 0.058 | 0.2574 | 0.0 |
| 135 | 5.37 | 10.0 | 0.054 | 0.2843 | 0.0 |
| 136 | 5.41 | 10.0 | 0.136 | 0.1762 | 0.1 |
| 137 | 5.44 | 9.9 | 0.171 | 0.1531 | 0.2 |
| 138 | 5.48 | 9.9 | 0.154 | 0.1564 | 0.1 |
| 139 | 5.51 | 9.9 | 0.179 | 0.1580 | 0.1 |
| 140 | 5.54 | 9.9 | 0.150 | 0.1631 | 0.1 |
| 141 | 5.57 | 9.9 | 0.143 | 0.1740 | 0.1 |
| 142 | 5.59 | 9.9 | 0.161 | 0.1668 | 0.1 |
| 143 | 5.61 | 9.9 | 0.160 | 0.1665 | 0.1 |
| 144 | 5.63 | 9.9 | 0.169 | 0.1667 | 0.1 |
| 145 | 5.66 | 9.9 | 0.202 | 0.1755 | 0.1 |
| 146 | 5.68 | 9.9 | 0.173 | 0.1667 | 0.1 |
| 147 | 5.70 | 9.9 | 0.194 | 0.1705 | 0.1 |
| 148 | 5.72 | 9.9 | 0.160 | 0.1722 | 0.1 |
| 149 | 5.74 | 9.9 | 0.157 | 0.1687 | 0.1 |
| 150 | 5.76 | 9.9 | 0.131 | 0.1741 | 0.1 |
| 151 | 5.78 | 9.9 | 0.148 | 0.1841 | 0.1 |
| 152 | 5.81 | 9.9 | 0.117 | 0.1740 | 0.1 |
| 153 | 5.83 | 9.9 | 0.127 | 0.1697 | 0.1 |
| 154 | 5.86 | 9.9 | 0.142 | 0.1785 | 0.1 |
| 155 | 5.92 | 9.8 | 0.160 | 0.1651 | 0.1 |
| 156 | 5.98 | 9.8 | 0.156 | 0.1664 | 0.1 |
| 157 | 6.37 | 9.7 | 0.093 | 0.1744 | 0.0 |
| 158 | 6.38 | 9.7 | 0.082 | 0.2169 | 0.0 |
| 159 | 6.41 | 9.7 | 0.085 | 0.1796 | 0.0 |
| 160 | 6.44 | 9.7 | 0.147 | 0.1301 | 0.1 |
| 161 | 6.49 | 9.7 | 0.212 | 0.1409 | 0.2 |
| 162 | 6.52 | 9.7 | 0.143 | 0.1355 | 0.1 |
| 163 | 6.55 | 9.7 | 0.220 | 0.1331 | 0.2 |
| 164 | 6.56 | 9.7 | 0.182 | 0.1267 | 0.2 |
| 165 | 6.60 | 9.7 | 0.191 | 0.1201 | 0.2 |
| 166 | 6.63 | 9.7 | 0.160 | 0.1137 | 0.1 |
| 167 | 6.69 | 9.6 | 0.100 | 0.1416 | 0.1 |
| 168 | 6.72 | 9.6 | 0.151 | 0.1331 | 0.1 |
| 169 | 6.77 | 9.6 | 0.137 | 0.1343 | 0.1 |
| 170 | 6.81 | 9.6 | 0.103 | 0.1372 | 0.1 |
| 171 | 6.85 | 9.6 | 0.053 | 0.1487 | 0.0 |
| 172 | 6.89 | 9.6 | 0.115 | 0.1243 | 0.1 |
| 173 | 6.92 | 9.6 | 0.126 | 0.1186 | 0.1 |
| 174 | 6.94 | 9.6 | 0.116 | 0.1180 | 0.1 |
| 175 | 6.97 | 9.6 | 0.095 | 0.1198 | 0.0 |
| 176 | 6.99 | 9.6 | 0.107 | 0.1090 | 0.1 |
| 177 | 7.02 | 9.5 | 0.136 | 0.1164 | 0.1 |
| 178 | 7.04 | 9.5 | 0.127 | 0.1084 | 0.1 |
| 179 | 7.09 | 9.5 | 0.069 | 0.1306 | 0.0 |
| 180 | 7.13 | 9.5 | 0.035 | 0.3587 | 0.0 |

The heat capacity comes to 1.83 MJ/(m³ K), and the last column to 0.190 W/(m K). The mean mode moves at 0.27 km/s and has a width of 0.14 THz, against a mean spacing between branches of 7.14/180 = 0.040 THz. Weighted by the particle conductivity, the median speed is 1.30 km/s, the median lifetime 3.1 ps and the median mean free path 4.3 nm.

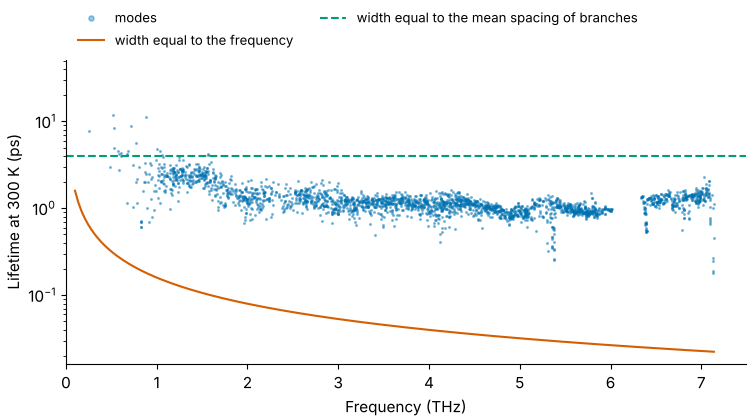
The lifetimes at 300 K of 2,500 modes of F1, picked at random from the mesh's distinct wave vectors. Modes below the dashed line overlap their neighbours, as do some above it where branches crowd. Below the solid line a mode would hardly oscillate, and none of those drawn lies there.

#### The conductivity

Conductivities are in W/(m K). x, y and z are the Cartesian axes in which the conventional cell's unit vectors are a = (1.000, 0.000, 0.000), b = (0.000, 1.000, 0.000), c = (0.002, 0.001, 1.000).

| T (K) | xx | yy | zz | yz | xz | xy | Mean as particles | Mean between branches | Mean in total | Width ÷ frequency, capped at 100%, mean by heat capacity |
| --- | --- | --- | --- | --- | --- | --- | --- | --- | --- | --- |
| 50 | 1.994 | 1.266 | 1.063 | −0.006 | −0.004 | 0.004 | 1.329 | 0.112 | 1.441 | 0.7% |
| 100 | 1.030 | 0.828 | 0.596 | −0.003 | −0.007 | 0.002 | 0.585 | 0.233 | 0.818 | 1.3% |
| 150 | 0.798 | 0.689 | 0.487 | −0.002 | −0.008 | 0.001 | 0.382 | 0.276 | 0.658 | 2.0% |
| 200 | 0.687 | 0.610 | 0.435 | −0.002 | −0.009 | 0.001 | 0.285 | 0.292 | 0.578 | 2.6% |
| 300 | 0.572 | 0.522 | 0.382 | −0.001 | −0.008 | 0.001 | 0.190 | 0.302 | 0.492 | 3.9% |
| 400 | 0.511 | 0.471 | 0.355 | −0.001 | −0.007 | 0.001 | 0.143 | 0.303 | 0.446 | 5.1% |
| 500 | 0.473 | 0.438 | 0.337 | −0.001 | −0.007 | 0.001 | 0.114 | 0.302 | 0.416 | 6.4% |
| 600 | 0.446 | 0.414 | 0.325 | −0.001 | −0.006 | 0.000 | 0.095 | 0.300 | 0.395 | 7.7% |
| 750 | 0.417 | 0.389 | 0.313 | −0.001 | −0.005 | 0.000 | 0.076 | 0.297 | 0.373 | 9.6% |
| 900 | 0.397 | 0.370 | 0.304 | 0.000 | −0.004 | 0.000 | 0.064 | 0.294 | 0.357 | 11.5% |

At 300 K the principal values are 0.382, 0.522 and 0.573, and the terms between branches give 61% of the mean. From 300 to 600 K the mean goes as T to the power −0.32, where particles with a classical heat capacity would give −1. The value at 50 K hangs on few modes, and is the least sure.

With the heat capacity C, the mean conductivity gives the diffusivity κ/C, which sets how fast a change of temperature spreads, and the effusivity √(κC), which sets how much heat a surface takes up.

| T (K) | κ (W/(m K)) | C (MJ/(m³ K)) | Diffusivity (mm²/s) | Effusivity (W √s/(m² K)) |
| --- | --- | --- | --- | --- |
| 100 | 0.818 | 1.38 | 0.592 | 1060 |
| 300 | 0.492 | 1.83 | 0.269 | 950 |
| 600 | 0.395 | 1.89 | 0.209 | 860 |

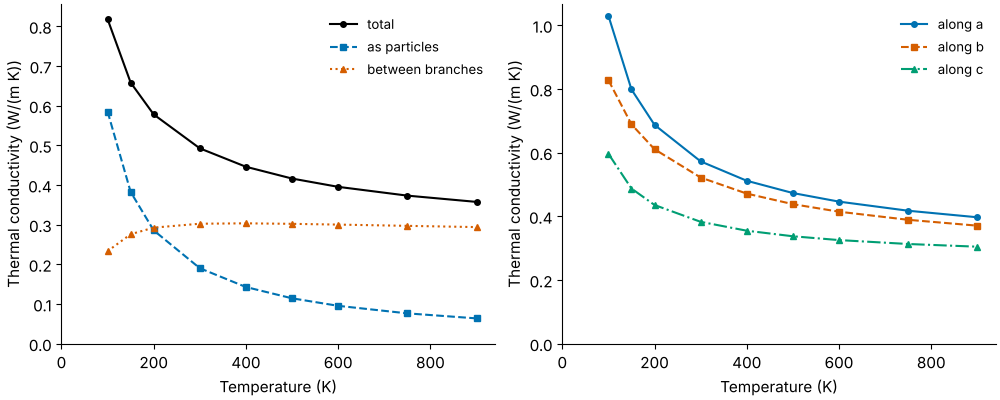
The lattice's thermal conductivity of F1, from the first run (on a mesh, with Lorentzian lines), as the mean over directions with its two parts (left), and in total along the conventional cell's axes (right).

#### Which phonons carry it

| Frequency (THz) | Particle conductivity at 300 K (mW/(m K)) |
| --- | --- |
| 0.00 to 0.36 | 2.2 |
| 0.36 to 0.71 | 54.6 |
| 0.71 to 1.07 | 50.6 |
| 1.07 to 1.43 | 19.0 |
| 1.43 to 1.79 | 8.7 |
| 1.79 to 2.14 | 4.7 |
| 2.14 to 2.50 | 5.3 |
| 2.50 to 2.86 | 10.4 |
| 2.86 to 3.21 | 7.3 |
| 3.21 to 3.57 | 4.8 |
| 3.57 to 3.93 | 5.0 |
| 3.93 to 4.29 | 3.8 |
| 4.29 to 4.64 | 3.2 |
| 4.64 to 5.00 | 1.7 |
| 5.00 to 5.36 | 4.5 |
| 5.36 to 5.71 | 1.5 |
| 5.71 to 6.07 | 0.7 |
| 6.07 to 6.43 | 0.2 |
| 6.43 to 6.79 | 1.3 |
| 6.79 to 7.14 | 0.8 |

| Mean free path up to (nm) | Share of the particle conductivity |
| --- | --- |
| 0.12 | 0.4% |
| 0.24 | 3.3% |
| 0.48 | 11.6% |
| 0.96 | 27.9% |
| 1.9 | 40.6% |
| 3.9 | 49.0% |
| 7.7 | 60.0% |
| 15 | 77.4% |
| 31 | 89.9% |

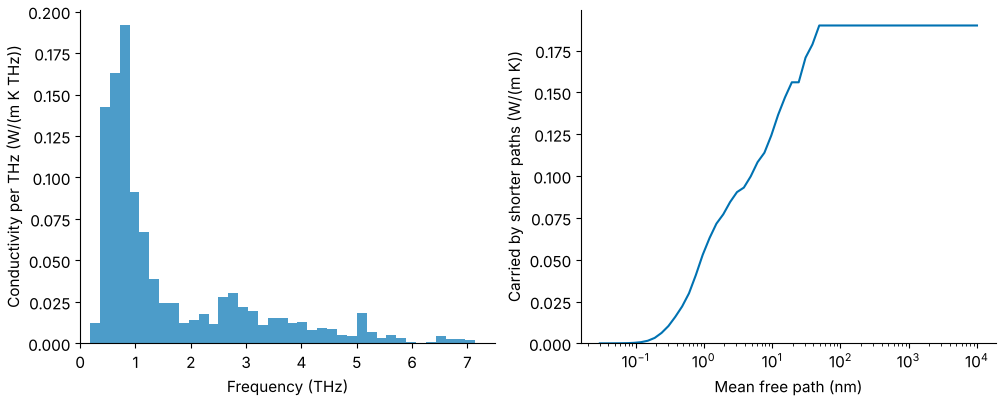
Which phonons of F1 carry the particle part of the conductivity at 300 K, by frequency (left) and accumulated over mean free path (right). Half of it comes from under 1.0 THz, and half from paths shorter than 4.3 nm.

Walls a distance L apart add a rate of about v/L to each mode. This is the mean conductivity with them, taking the terms between branches as unchanged, beside that of an isotopically pure crystal.

| T (K) | Large crystal | L = 10 nm | L = 30 nm | L = 100 nm | L = 1,000 nm | No isotopes |
| --- | --- | --- | --- | --- | --- | --- |
| 100 | 0.818 | 0.485 | 0.587 | 0.692 | 0.797 | 0.827 |
| 300 | 0.492 | 0.427 | 0.455 | 0.477 | 0.490 | 0.494 |
| 600 | 0.395 | 0.372 | 0.384 | 0.391 | 0.395 | 0.396 |

#### Convergence

At 300 K, as means over directions in W/(m K):

| Run | Wave vectors | Range of the constants (Å) | As particles | Between branches | Total |
| --- | --- | --- | --- | --- | --- |
| Main | 90 | 6.06 | 0.190 | 0.302 | 0.492 |
| Coarser mesh | 24 | 6.06 | 0.114 | 0.330 | 0.444 |
| Coarser mesh and shorter range | 24 | 4.97 | 0.130 | 0.331 | 0.462 |

The runs' differences give an error bar on the mean at 300 K. Where the finer mesh gives more, what a mesh misses is taken to go as its spacing.

| Source | Arithmetic | Change (W/(m K)) |
| --- | --- | --- |
| Mesh, carried on to an endless one | (0.492 − 0.444)/(∛(90/24) − 1) | 0.087 |
| Range of the constants | 0.462 − 0.444 | 0.018 |

The root of the sum of their squares is 0.089 W/(m K).

A finite mesh misses the longest sound waves, and relaxation times treat collisions that keep the crystal momentum as if they resisted the flow. Both tend to make the value too low, and leaving out four-phonon scattering and defects makes it too high.

### The polymorph's values

At 300 K the mean is 0.49 ± 0.09 W/(m K). That bar is the mean's alone, and covers the mesh and the range of the third-order constants, but those constants weren't tested against DFT for F1. It doesn't cover the harmonic supercell's size, four-phonon scattering, the shift of frequencies with temperature or defects, which may matter more.

At 300 K F1 conducts 0.572, 0.522 and 0.382 W/(m K) along its conventional axes a, b and c. Half of its particle part comes from mean free paths under 4.3 nm, and grains of 30 nm would bring the mean down to 0.455 W/(m K).

This is the lattice's part alone. If it is a metal, as in the DFT that relaxed it, the electrons carry heat too and scatter the phonons, and both are left out. The potential has no spins, so magnetic order, its heat capacity and its coupling to the lattice are left out. For Yb in F1 43% of the rms force isn't harmonic at 600 K, so that element's motion is rough from there. No separate long-range electric term is added to the phonons, so the splitting of longitudinal from transverse optical modes is missing at Γ and rough near it. The values are for a perfect crystal, and assume that the phase survives at each temperature.



Further known sources of error: the mesh of k-points or wave vectors.

## Inelastic neutron scattering of polymorph F1

The potential here is PET-OMat (pet-omat-s v1.0.0), an open one that learned PBE and covers these elements. It has no spin–orbit coupling, and no bar covers that. U is given a mass of 238.03, and the heat and damage of radioactive decay are left out.

A neutron that creates a phonon loses that phonon's energy, so the scattering at each momentum transfer Q maps the spectrum. For one mode of angular frequency ω and eigenvector e, the strength is |Σ b·exp(−Q·U·Q/2)·(Q·e)/√m|²·(n + 1)·ħ/(2ω). Σ runs over the primitive cell's N atoms, b is the natural element's coherent scattering length in pymatgen's table, U the atom's mean square displacement, m its mass and n the mode's occupation. The dynamical matrix is taken at Q with the atoms' positions in its phases, so e already holds the phase factor through which the atoms interfere. S(Q, E) is the sum of the strengths in an energy bin, averaged over the directions of Q, and divided by N and by the bin's width. Modes under 0.1 THz are left out.

Polymorph F1's values are those of ordering F1-4 (P1, 60 atoms) alone. It stands for 100% of the weight at 300 K, which is its own and that of any other orderings that weren't calculated and are assigned to it. It is periodic, so disorder among the sites isn't included.

### Polymorph F1

The phonons are PET-OMat's, from a supercell of 360 atoms. In each of 40 shells of Q, 0.25 1/Å thick, 100 vectors were drawn at random. The table gives S(Q, E) in thousandths of fm² per meV and atom, averaged over ranges of Q in 1/Å. Empty rows are skipped. Below the optical modes the scattering comes from few of the vectors, and is the least sure. Warming fills the low modes, but its thermal factor also weakens every one-phonon line, so the warm spectrum can lie under the cold one at high energies.

| Energy (meV) | 20 K, Q 0 to 2 | 20 K, Q 2 to 4 | 20 K, Q 4 to 6 | 20 K, Q 6 to 8 | 20 K, Q 8 to 10 | 300 K, Q 2 to 10 |
| --- | --- | --- | --- | --- | --- | --- |
| 0.0 to 0.8 | 0.1 | 6.0 | 0.2 | 0.1 | 234.8 | 307.9 |
| 0.8 to 1.5 | 0.2 | 10.5 | 35.9 | 63.7 | 87.9 | 328.4 |
| 1.5 to 2.3 | 0.4 | 20.5 | 46.9 | 82.0 | 174.9 | 443.7 |
| 2.3 to 3.1 | 0.9 | 27.4 | 68.0 | 106.9 | 221.2 | 496.1 |
| 3.1 to 3.8 | 3.9 | 69.1 | 154.4 | 310.9 | 491.6 | 978.6 |
| 3.8 to 4.6 | 5.8 | 79.5 | 218.1 | 400.3 | 602.9 | 1107.6 |
| 4.6 to 5.4 | 6.0 | 86.1 | 232.6 | 428.7 | 661.5 | 1078.2 |
| 5.4 to 6.1 | 5.7 | 75.5 | 176.4 | 351.1 | 538.5 | 777.2 |
| 6.1 to 6.9 | 4.0 | 59.6 | 159.1 | 319.0 | 472.3 | 626.0 |
| 6.9 to 7.7 | 3.5 | 50.0 | 138.5 | 250.0 | 357.8 | 461.2 |
| 7.7 to 8.4 | 3.8 | 55.7 | 142.8 | 266.1 | 389.6 | 467.6 |
| 8.4 to 9.2 | 3.4 | 53.9 | 135.6 | 272.7 | 377.8 | 436.7 |
| 9.2 to 10.0 | 1.4 | 21.8 | 56.8 | 95.7 | 162.5 | 165.4 |
| 10.0 to 10.7 | 2.7 | 35.8 | 86.3 | 156.2 | 235.2 | 240.5 |
| 10.7 to 11.5 | 3.7 | 41.9 | 117.4 | 198.9 | 314.9 | 300.8 |
| 11.5 to 12.3 | 4.7 | 43.9 | 119.0 | 208.2 | 328.4 | 293.5 |
| 12.3 to 13.1 | 5.4 | 46.6 | 117.3 | 210.2 | 321.7 | 276.6 |
| 13.1 to 13.8 | 5.9 | 43.3 | 115.1 | 201.1 | 321.1 | 255.5 |
| 13.8 to 14.6 | 5.8 | 44.9 | 114.9 | 216.0 | 328.7 | 254.4 |
| 14.6 to 15.4 | 6.0 | 44.4 | 116.7 | 219.6 | 335.9 | 251.2 |
| 15.4 to 16.1 | 6.1 | 42.6 | 111.1 | 206.9 | 317.9 | 230.6 |
| 16.1 to 16.9 | 6.0 | 41.1 | 110.1 | 198.2 | 299.8 | 214.3 |
| 16.9 to 17.7 | 7.5 | 54.2 | 134.6 | 251.9 | 401.4 | 270.7 |
| 17.7 to 18.4 | 6.2 | 43.9 | 110.0 | 205.8 | 330.0 | 217.3 |
| 18.4 to 19.2 | 5.3 | 34.7 | 96.4 | 176.5 | 270.0 | 179.6 |
| 19.2 to 20.0 | 5.8 | 34.0 | 90.8 | 162.1 | 271.6 | 169.5 |
| 20.0 to 20.7 | 6.0 | 33.4 | 90.7 | 166.1 | 245.1 | 160.9 |
| 20.7 to 21.5 | 5.4 | 31.2 | 76.7 | 146.5 | 229.1 | 142.3 |
| 21.5 to 22.3 | 3.9 | 21.5 | 55.3 | 97.2 | 166.8 | 96.6 |
| 22.3 to 23.0 | 5.0 | 21.6 | 60.5 | 109.9 | 171.9 | 102.2 |
| 23.0 to 23.8 | 6.5 | 27.9 | 78.2 | 146.2 | 230.6 | 133.9 |
| 23.8 to 24.6 | 3.9 | 18.4 | 50.1 | 94.5 | 148.0 | 84.6 |
| 24.6 to 25.3 | 0.6 | 3.1 | 8.3 | 13.8 | 22.4 | 12.7 |
| 26.1 to 26.9 | 2.5 | 9.6 | 26.2 | 52.5 | 84.5 | 44.7 |
| 26.9 to 27.6 | 2.8 | 10.3 | 29.3 | 61.9 | 92.0 | 49.5 |
| 27.6 to 28.4 | 2.7 | 9.2 | 25.9 | 51.7 | 80.5 | 42.0 |
| 28.4 to 29.2 | 3.4 | 11.9 | 33.6 | 71.5 | 104.3 | 54.9 |
| 29.2 to 29.9 | 1.0 | 4.1 | 12.1 | 23.5 | 35.4 | 18.5 |

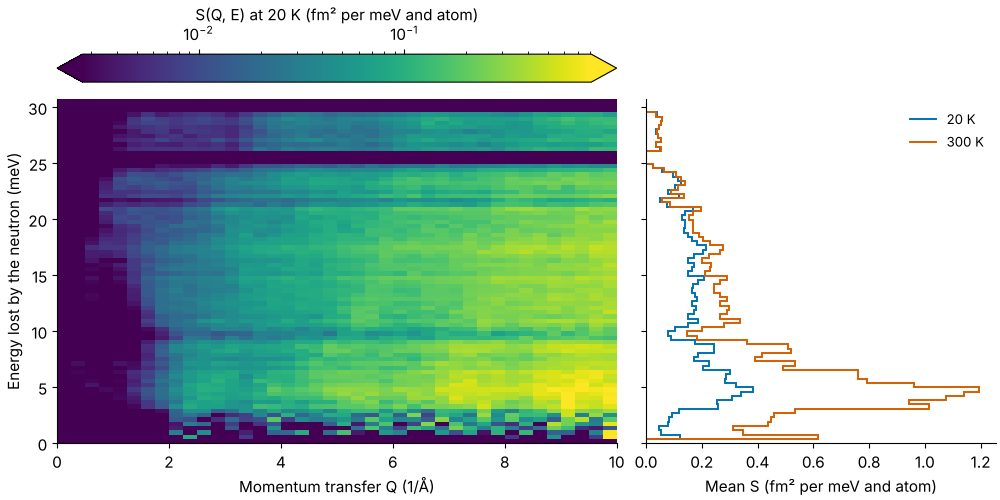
The coherent one-phonon scattering by a powder of F1 at 20 K (left, on a logarithmic scale), and its mean over Q from 2 to 10 1/Å at two temperatures (right). The speckle comes from sampling 100 vectors in each shell of Q.

These are the peaks of the mean spectrum at 20 K. A peak is a bin, 0.38 meV wide, that stands over three combined standard errors above the dip between it and any higher one. The search starts after the first bin that lies wholly above 0.1 THz, and at most the ten highest are listed.

| Energy (meV) | THz | S (fm² per meV and atom) | Standard error of S over ten batches of directions |
| --- | --- | --- | --- |
| 4.8 | 1.16 | 0.3824 | ±0.0068 |
| 8.6 | 2.09 | 0.2430 | ±0.0055 |
| 10.9 | 2.65 | 0.1868 | ±0.0055 |
| 12.9 | 3.11 | 0.1842 | ±0.0032 |
| 14.8 | 3.57 | 0.2071 | ±0.0018 |
| 15.9 | 3.85 | 0.1731 | ±0.0020 |
| 17.5 | 4.22 | 0.2153 | ±0.0042 |
| 20.9 | 5.06 | 0.1677 | ±0.0029 |
| 22.1 | 5.34 | 0.1192 | ±0.0026 |
| 23.2 | 5.62 | 0.1269 | ±0.0019 |

### Limits

As a test, six supercells were drawn from the harmonic phonons' own distribution of displacements, with zero-point motion. This is the rms force that the harmonic constants miss in them, as a share of the whole, at the first of 100, 300 and 600 K where it passes 40%. A large share need not shift an element's mean frequency much.

| T (K) | All atoms of F1 | Cr | Se | Yb | U |
| --- | --- | --- | --- | --- | --- |
| 600 | 39% | 37% | 38% | 43% | 43% |

The bars cover the sampling alone. Incoherent scattering, absorption, scattering by several phonons and the modes' widths are left out, as is which Q and E an instrument can reach. For Yb in F1 43% of the rms force isn't harmonic at 600 K, so that element's motion is rough from there. No separate long-range electric term is added to the phonons, so the splitting of longitudinal from transverse optical modes is missing at Γ and rough near it. The potential has no spins, and magnetic scattering is left out.

## Powder patterns and thermal motion of polymorph F1

DFT here is VASP in r²SCAN+rVV10.

The potential here is PET-OMat (pet-omat-s v1.0.0), an open one that learned PBE and covers these elements. It has no spin–orbit coupling, and no bar covers that. U is given a mass of 238.03, and the heat and damage of radioactive decay are left out.

A powder pattern is how a laboratory would recognise the phase. The lines' places follow from the cell by Bragg's law, λ = 2d sin θ, and their strengths from the structure factor F = Σ f·exp(−2π² g·U·g)·exp(2πi g·r), summed over the atoms. Here g is the reciprocal vector of length 1/d, r an atom's place, U its tensor of mean square displacements, and f its scattering strength. For X-rays f starts at the atomic number and falls with sin θ/λ, and for neutrons it's a fixed length, which doesn't grow with the atomic number. Both come from standard tables for neutral, natural atoms. The wavelength is set to λ = 1.5406 Å (copper Kα₁) throughout.

Polymorph F1's values are those of ordering F1-4 (P1, 60 atoms) alone. It stands for 100% of the weight at 300 K, which is its own and that of any other orderings that weren't calculated and are assigned to it. It is periodic, so disorder among the sites isn't included.

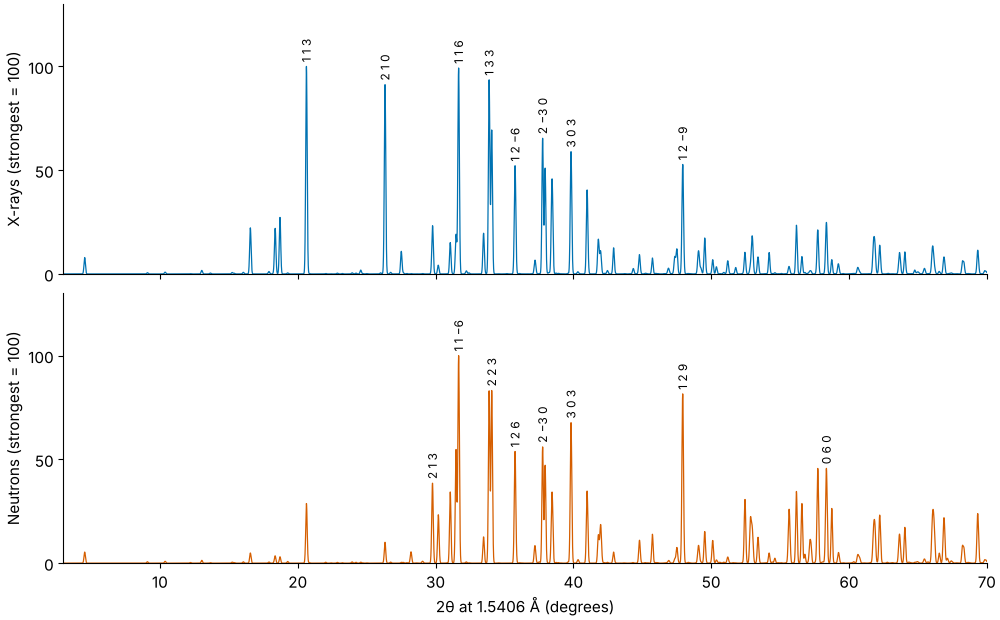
The calculated powder pattern of F1, for X-rays (top) and neutrons (bottom). Lines are given a full width of 0.12°, and some strong peaks are labelled, in the conventional cell of F1, by the reflection that adds the most at their top.

### Polymorph F1

DFT's static cell, in P1, has a = 7.195, b = 9.413 and c = 19.247 Å, with α = 90.0°, β = 89.9° and γ = 90.0°. The thermal strain comes from PET-OMat's phonons in twelve strained cells. To first order it is the elastic compliance times Σ E·γ/V, where E is a mode's energy with its zero-point part, γ its Grüneisen tensor and V the volume. At 300 K that gives 0.62%, 0.66% and 0.97% along a, b and c. The cell then has a = 7.240, b = 9.476 and c = 19.435 Å, with α = 90.1°, β = 89.9° and γ = 90.0°, which is 2.3% larger in volume. The fractional coordinates are left as DFT's.

#### Thermal motion

An atom of mass m has U = Σ E·e·e*/(m·ω²), averaged over the mesh's wave vectors and summed over the branches, where E is a mode's energy with its zero-point part and e the atom's part of its eigenvector. These come from PET-OMat's harmonic phonons, on a mesh of 10×8×4. A finite mesh misses a little of the longest waves' motion. At 300 K the distinct sites have the following, in Å², with B = 8π²U for the mean.

| Element and Wyckoff letter | x | y | z | Least U | Middle | Greatest | Mean U | B |
| --- | --- | --- | --- | --- | --- | --- | --- | --- |
| Cr a | 0.5002 | 0.7498 | 0.0831 | 0.0076 | 0.0087 | 0.0093 | 0.0085 | 0.67 |
| Cr a | 0.9998 | 0.2505 | 0.2490 | 0.0081 | 0.0093 | 0.0101 | 0.0091 | 0.72 |
| Cr a | 0.0003 | 0.7503 | 0.2490 | 0.0081 | 0.0093 | 0.0100 | 0.0091 | 0.72 |
| Cr a | 0.5002 | 0.2507 | 0.0833 | 0.0076 | 0.0087 | 0.0093 | 0.0085 | 0.67 |
| Cr a | 0.5021 | 0.7491 | 0.7500 | 0.0077 | 0.0091 | 0.0097 | 0.0088 | 0.70 |
| Cr a | 0.0035 | 0.2505 | 0.9168 | 0.0079 | 0.0095 | 0.0105 | 0.0093 | 0.73 |
| Cr a | 0.0035 | 0.7500 | 0.9166 | 0.0079 | 0.0096 | 0.0106 | 0.0093 | 0.74 |
| Cr a | 0.5020 | 0.2495 | 0.7503 | 0.0077 | 0.0091 | 0.0098 | 0.0089 | 0.70 |
| Cr a | 0.4976 | 0.7497 | 0.4159 | 0.0079 | 0.0088 | 0.0099 | 0.0088 | 0.70 |
| Cr a | 0.9971 | 0.2488 | 0.5837 | 0.0081 | 0.0092 | 0.0099 | 0.0090 | 0.71 |
| Cr a | 0.9978 | 0.7498 | 0.5834 | 0.0081 | 0.0092 | 0.0099 | 0.0091 | 0.72 |
| Cr a | 0.4973 | 0.2491 | 0.4163 | 0.0078 | 0.0088 | 0.0099 | 0.0088 | 0.70 |
| Se a | 0.1779 | 0.8061 | 0.0295 | 0.0072 | 0.0091 | 0.0095 | 0.0086 | 0.68 |
| Se a | 0.6810 | 0.1908 | 0.3054 | 0.0075 | 0.0103 | 0.0134 | 0.0104 | 0.82 |
| Se a | 0.6805 | 0.8092 | 0.3050 | 0.0075 | 0.0103 | 0.0134 | 0.0104 | 0.82 |
| Se a | 0.3227 | 0.6905 | 0.1941 | 0.0072 | 0.0091 | 0.0132 | 0.0099 | 0.78 |
| Se a | 0.3230 | 0.3095 | 0.1945 | 0.0072 | 0.0091 | 0.0132 | 0.0098 | 0.78 |
| Se a | 0.8215 | 0.6939 | 0.1372 | 0.0072 | 0.0090 | 0.0099 | 0.0087 | 0.69 |
| Se a | 0.8211 | 0.3068 | 0.1373 | 0.0072 | 0.0090 | 0.0099 | 0.0087 | 0.69 |
| Se a | 0.1777 | 0.1948 | 0.0297 | 0.0072 | 0.0092 | 0.0095 | 0.0086 | 0.68 |
| Se a | 0.5284 | 0.0001 | 0.1322 | 0.0070 | 0.0081 | 0.0149 | 0.0100 | 0.79 |
| Se a | 0.4702 | 0.5002 | 0.0331 | 0.0071 | 0.0082 | 0.0131 | 0.0094 | 0.75 |
| Se a | 0.0431 | 0.0005 | 0.2012 | 0.0074 | 0.0092 | 0.0134 | 0.0100 | 0.79 |
| Se a | 0.9695 | 0.5003 | 0.2975 | 0.0073 | 0.0082 | 0.0142 | 0.0099 | 0.78 |
| Se a | 0.1827 | 0.8094 | 0.6941 | 0.0074 | 0.0101 | 0.0137 | 0.0104 | 0.82 |
| Se a | 0.6801 | 0.1914 | 0.9723 | 0.0072 | 0.0092 | 0.0126 | 0.0097 | 0.76 |
| Se a | 0.6802 | 0.8096 | 0.9722 | 0.0072 | 0.0092 | 0.0127 | 0.0097 | 0.77 |
| Se a | 0.3266 | 0.6927 | 0.8624 | 0.0075 | 0.0095 | 0.0107 | 0.0092 | 0.73 |
| Se a | 0.3263 | 0.3066 | 0.8625 | 0.0075 | 0.0096 | 0.0106 | 0.0092 | 0.73 |
| Se a | 0.8224 | 0.6924 | 0.8051 | 0.0074 | 0.0096 | 0.0117 | 0.0096 | 0.75 |
| Se a | 0.8223 | 0.3075 | 0.8052 | 0.0074 | 0.0096 | 0.0118 | 0.0096 | 0.76 |
| Se a | 0.1820 | 0.1894 | 0.6945 | 0.0074 | 0.0101 | 0.0142 | 0.0106 | 0.84 |
| Se a | 0.5326 | 0.9993 | 0.8005 | 0.0074 | 0.0086 | 0.0145 | 0.0102 | 0.80 |
| Se a | 0.4715 | 0.4992 | 0.7012 | 0.0073 | 0.0081 | 0.0130 | 0.0095 | 0.75 |
| Se a | 0.0375 | 0.0002 | 0.8687 | 0.0074 | 0.0089 | 0.0183 | 0.0115 | 0.91 |
| Se a | 0.9614 | 0.5003 | 0.9638 | 0.0074 | 0.0089 | 0.0144 | 0.0102 | 0.81 |
| Se a | 0.1794 | 0.8112 | 0.3597 | 0.0073 | 0.0093 | 0.0175 | 0.0114 | 0.90 |
| Se a | 0.6753 | 0.1897 | 0.6383 | 0.0074 | 0.0095 | 0.0133 | 0.0101 | 0.80 |
| Se a | 0.6748 | 0.8086 | 0.6377 | 0.0075 | 0.0095 | 0.0135 | 0.0101 | 0.80 |
| Se a | 0.3165 | 0.6874 | 0.5266 | 0.0074 | 0.0094 | 0.0159 | 0.0109 | 0.86 |
| Se a | 0.3175 | 0.3103 | 0.5274 | 0.0074 | 0.0095 | 0.0156 | 0.0108 | 0.86 |
| Se a | 0.8198 | 0.6887 | 0.4723 | 0.0074 | 0.0097 | 0.0163 | 0.0111 | 0.88 |
| Se a | 0.8182 | 0.3104 | 0.4729 | 0.0074 | 0.0097 | 0.0167 | 0.0113 | 0.89 |
| Se a | 0.1775 | 0.1903 | 0.3603 | 0.0073 | 0.0094 | 0.0182 | 0.0117 | 0.92 |
| Se a | 0.5377 | 0.9992 | 0.4634 | 0.0069 | 0.0089 | 0.0125 | 0.0094 | 0.74 |
| Se a | 0.4595 | 0.4996 | 0.3674 | 0.0071 | 0.0084 | 0.0129 | 0.0095 | 0.75 |
| Se a | 0.0356 | 0.9995 | 0.5360 | 0.0070 | 0.0087 | 0.0128 | 0.0095 | 0.75 |
| Se a | 0.9578 | 0.4994 | 0.6322 | 0.0074 | 0.0086 | 0.0123 | 0.0094 | 0.75 |
| Yb a | 0.3842 | 0.0011 | 0.2716 | 0.0082 | 0.0138 | 0.0220 | 0.0147 | 1.16 |
| Yb a | 0.1148 | 0.4978 | 0.4354 | 0.0079 | 0.0126 | 0.0203 | 0.0136 | 1.07 |
| Yb a | 0.8861 | 0.9990 | 0.4000 | 0.0082 | 0.0134 | 0.0169 | 0.0128 | 1.01 |
| Yb a | 0.3830 | 0.0001 | 0.5979 | 0.0075 | 0.0127 | 0.0173 | 0.0125 | 0.99 |
| Yb a | 0.6143 | 0.5001 | 0.5627 | 0.0080 | 0.0119 | 0.0187 | 0.0129 | 1.02 |
| Yb a | 0.6197 | 0.4995 | 0.8953 | 0.0074 | 0.0132 | 0.0173 | 0.0126 | 1.00 |
| U a | 0.8750 | 0.9988 | 0.7301 | 0.0069 | 0.0148 | 0.0154 | 0.0124 | 0.98 |
| U a | 0.1257 | 0.5001 | 0.1019 | 0.0065 | 0.0134 | 0.0136 | 0.0112 | 0.88 |
| U a | 0.8747 | 0.0004 | 0.0654 | 0.0063 | 0.0128 | 0.0135 | 0.0108 | 0.86 |
| U a | 0.6249 | 0.5004 | 0.2303 | 0.0067 | 0.0114 | 0.0124 | 0.0102 | 0.80 |
| U a | 0.1263 | 0.5000 | 0.7689 | 0.0066 | 0.0125 | 0.0147 | 0.0113 | 0.89 |
| U a | 0.3776 | 0.0007 | 0.9401 | 0.0065 | 0.0122 | 0.0139 | 0.0109 | 0.86 |

| T (K) | Mean U of Cr | Mean U of Se | Mean U of Yb | Mean U of U |
| --- | --- | --- | --- | --- |
| 0 | 0.0021 | 0.0019 | 0.0015 | 0.0012 |
| 100 | 0.0036 | 0.0037 | 0.0046 | 0.0039 |
| 200 | 0.0062 | 0.0068 | 0.0088 | 0.0075 |
| 300 | 0.0090 | 0.0100 | 0.0132 | 0.0111 |
| 400 | 0.0118 | 0.0132 | 0.0175 | 0.0148 |
| 600 | 0.0175 | 0.0197 | 0.0262 | 0.0222 |
| 900 | 0.0262 | 0.0295 | 0.0393 | 0.0332 |

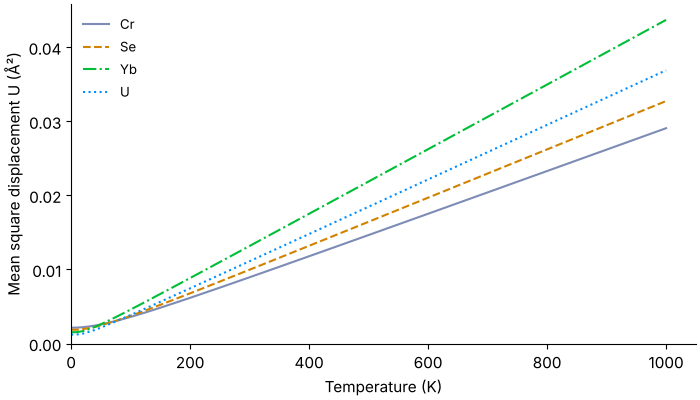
The harmonic mean square displacement along one direction in F1, averaged over directions and over each element's atoms. What remains at 0 K is zero-point motion.

#### The strongest X-ray line, worked through

For 0 4 0, d = 2.3689 Å, so 2θ = 37.95° and sin θ/λ = 0.2111 per Å. Each element's sum is over its atoms in the calculated cell of 60, and holds their phases and thermal factors.

| Element | f (electrons) | Sum, real part | Imaginary part |
| --- | --- | --- | --- |
| Cr | 17.88 | 11.639 | −0.057 |
| Se | 26.49 | 13.790 | −0.051 |
| Yb | 58.61 | 5.615 | −0.057 |
| U | 76.12 | 5.719 | 0.010 |

Adding f times each sum gives |F| = 1338.0 electrons. The line's strength is |F|² times the number of equivalent reflections, 2, times the Lorentz and polarisation factor (1 + cos²2θ)/(sin²θ·cos θ) = 16.2. Neutrons have the same form without the factor 1 + cos²2θ.

#### Lines

From 2θ = 3.1° to 70°, 262 distinct reflections reach 1% of the strongest for X-rays or for neutrons. These are the 150 strongest. Reflections that overlap are listed apart.

| h k l | d (Å) | 2θ (°) | Equivalents | X-ray F (electrons) | X-ray strength (strongest = 100) | Neutron F (fm) | Neutron strength (strongest = 100) |
| --- | --- | --- | --- | --- | --- | --- | --- |
| 0 0 1 | 19.4347 | 4.54 | 2 | 59.6 | 15.5 | 11.4 | 11.3 |
| 0 1 −3 | 5.3501 | 16.56 | 2 | 260.9 | 21.9 | 28.0 | 5.2 |
| 0 1 3 | 5.3456 | 16.57 | 2 | 262.4 | 22.1 | 28.2 | 5.3 |
| 1 0 3 | 4.8311 | 18.35 | 2 | 287.4 | 21.5 | 28.6 | 4.5 |
| 1 0 −3 | 4.8241 | 18.38 | 2 | 298.4 | 23.2 | 24.5 | 3.3 |
| 0 2 0 | 4.7378 | 18.71 | 2 | 462.3 | 53.5 | 35.3 | 6.5 |
| 1 −1 3 | 4.3049 | 20.62 | 2 | 499.2 | 51.1 | 57.3 | 14.3 |
| 1 1 3 | 4.3031 | 20.62 | 2 | 497.2 | 50.7 | 56.9 | 14.1 |
| 1 1 −3 | 4.3004 | 20.64 | 2 | 497.9 | 50.7 | 63.1 | 17.3 |
| −1 1 3 | 4.2976 | 20.65 | 2 | 499.4 | 51.0 | 63.6 | 17.5 |
| 1 −2 3 | 3.3835 | 26.32 | 2 | 483.6 | 28.8 | 40.7 | 4.5 |
| 1 2 3 | 3.3817 | 26.33 | 2 | 484.6 | 28.9 | 41.1 | 4.6 |
| 2 1 0 | 3.3817 | 26.33 | 2 | 510.0 | 32.0 | 29.5 | 2.4 |
| 1 2 −3 | 3.3816 | 26.33 | 2 | 501.6 | 30.9 | 38.7 | 4.1 |
| 2 −1 0 | 3.3812 | 26.34 | 2 | 510.3 | 32.0 | 29.5 | 2.4 |
| −1 2 3 | 3.3788 | 26.36 | 2 | 497.8 | 30.4 | 37.9 | 3.9 |
| 0 0 6 | 3.2391 | 27.51 | 2 | 437.0 | 21.4 | 18.1 | 0.8 |
| 2 −1 3 | 2.9995 | 29.76 | 2 | 305.4 | 8.8 | 104.7 | 23.6 |
| 2 1 3 | 2.9991 | 29.77 | 2 | 305.2 | 8.8 | 104.6 | 23.5 |
| 2 1 −3 | 2.9965 | 29.79 | 2 | 400.6 | 15.2 | 96.1 | 19.8 |
| −2 1 3 | 2.9954 | 29.80 | 2 | 400.8 | 15.2 | 96.1 | 19.8 |
| 1 0 6 | 2.9583 | 30.19 | 2 | 252.8 | 5.9 | 111.6 | 26.1 |
| 1 0 −6 | 2.9551 | 30.22 | 2 | 176.4 | 2.9 | 112.2 | 26.3 |
| 2 2 0 | 2.8766 | 31.06 | 2 | 417.2 | 15.0 | 136.3 | 36.8 |
| 2 −2 0 | 2.8760 | 31.07 | 2 | 413.0 | 14.7 | 135.2 | 36.2 |
| 0 3 −3 | 2.8401 | 31.47 | 2 | 477.7 | 19.2 | 175.5 | 59.6 |
| 0 3 3 | 2.8380 | 31.50 | 2 | 473.6 | 18.8 | 175.0 | 59.1 |
| 1 −1 6 | 2.8245 | 31.65 | 2 | 824.8 | 56.5 | 170.0 | 55.3 |
| 1 1 6 | 2.8233 | 31.67 | 2 | 824.8 | 56.4 | 169.9 | 55.2 |
| 1 1 −6 | 2.8218 | 31.68 | 2 | 753.9 | 47.1 | 173.5 | 57.5 |
| −1 1 6 | 2.8203 | 31.70 | 2 | 754.4 | 47.1 | 173.6 | 57.5 |
| 0 2 −6 | 2.6751 | 33.47 | 2 | 523.5 | 20.2 | 90.1 | 14.0 |
| 0 2 6 | 2.6728 | 33.50 | 2 | 521.4 | 20.0 | 90.0 | 13.9 |
| 1 −3 3 | 2.6443 | 33.87 | 2 | 819.8 | 48.2 | 162.8 | 44.7 |
| 1 3 −3 | 2.6435 | 33.88 | 2 | 810.9 | 47.1 | 166.2 | 46.6 |
| 1 3 3 | 2.6430 | 33.89 | 2 | 815.2 | 47.6 | 161.9 | 44.2 |
| −1 3 3 | 2.6415 | 33.91 | 2 | 810.8 | 47.0 | 166.3 | 46.6 |
| 2 −2 3 | 2.6303 | 34.06 | 2 | 722.3 | 37.0 | 168.6 | 47.5 |
| 2 2 3 | 2.6297 | 34.07 | 2 | 723.0 | 37.0 | 168.4 | 47.4 |
| 2 2 −3 | 2.6285 | 34.08 | 2 | 700.3 | 34.7 | 165.2 | 45.5 |
| −2 2 3 | 2.6270 | 34.10 | 2 | 704.6 | 35.1 | 166.1 | 46.0 |
| 1 −2 6 | 2.5101 | 35.74 | 2 | 623.0 | 24.7 | 142.8 | 31.2 |
| 1 2 6 | 2.5085 | 35.77 | 2 | 622.7 | 24.7 | 142.6 | 31.1 |
| 1 2 −6 | 2.5084 | 35.77 | 2 | 691.8 | 30.5 | 141.1 | 30.4 |
| −1 2 6 | 2.5063 | 35.80 | 2 | 693.7 | 30.6 | 141.5 | 30.5 |
| 2 0 6 | 2.4156 | 37.19 | 2 | 362.8 | 7.7 | 94.7 | 12.7 |
| 2 0 −6 | 2.4120 | 37.25 | 2 | 355.8 | 7.4 | 74.8 | 7.9 |
| 2 3 0 | 2.3801 | 37.77 | 2 | 1066.8 | 64.3 | 207.4 | 59.4 |
| 2 −3 0 | 2.3796 | 37.77 | 2 | 1069.2 | 64.5 | 208.0 | 59.8 |
| 0 4 0 | 2.3689 | 37.95 | 2 | 1338.0 | 100.0 | 270.2 | 100.0 |
| 2 −1 6 | 2.3410 | 38.42 | 2 | 680.9 | 25.2 | 122.7 | 20.2 |
| 2 1 6 | 2.3404 | 38.43 | 2 | 680.1 | 25.1 | 122.7 | 20.2 |
| 2 1 −6 | 2.3380 | 38.47 | 2 | 706.5 | 27.1 | 128.2 | 22.0 |
| −2 1 6 | 2.3370 | 38.49 | 2 | 704.2 | 26.9 | 127.7 | 21.8 |
| 3 0 3 | 2.2625 | 39.81 | 2 | 1122.9 | 63.4 | 248.1 | 77.4 |
| 3 0 −3 | 2.2603 | 39.85 | 2 | 1108.6 | 61.6 | 248.8 | 77.7 |
| 3 −1 3 | 2.2007 | 40.98 | 2 | 678.8 | 21.7 | 133.8 | 21.4 |
| 3 1 3 | 2.2005 | 40.98 | 2 | 679.5 | 21.7 | 134.1 | 21.5 |
| 3 1 −3 | 2.1989 | 41.01 | 2 | 671.0 | 21.2 | 123.7 | 18.2 |
| −3 1 3 | 2.1983 | 41.02 | 2 | 668.8 | 21.0 | 123.2 | 18.1 |
| 1 −3 6 | 2.1599 | 41.79 | 2 | 470.7 | 10.0 | 80.0 | 7.4 |
| 1 3 −6 | 2.1589 | 41.81 | 2 | 406.7 | 7.5 | 83.6 | 8.1 |
| 1 3 6 | 2.1584 | 41.82 | 2 | 477.2 | 10.3 | 81.7 | 7.7 |
| −1 3 6 | 2.1569 | 41.85 | 2 | 403.9 | 7.3 | 82.6 | 7.8 |
| 2 −2 6 | 2.1525 | 41.94 | 2 | 367.1 | 6.0 | 88.0 | 8.9 |
| 2 2 6 | 2.1515 | 41.96 | 2 | 366.2 | 6.0 | 87.8 | 8.8 |
| 2 2 −6 | 2.1502 | 41.98 | 2 | 376.2 | 6.3 | 108.6 | 13.5 |
| −2 2 6 | 2.1488 | 42.01 | 2 | 376.5 | 6.3 | 108.6 | 13.5 |
| 0 1 −9 | 2.1058 | 42.91 | 2 | 543.0 | 12.5 | 69.3 | 5.3 |
| 0 1 9 | 2.1050 | 42.93 | 2 | 542.3 | 12.5 | 69.1 | 5.3 |
| 1 1 −9 | 2.0213 | 44.80 | 2 | 359.5 | 5.0 | 87.4 | 7.8 |
| −1 1 9 | 2.0205 | 44.82 | 2 | 358.0 | 4.9 | 87.1 | 7.7 |
| 2 4 0 | 1.9824 | 45.73 | 2 | 456.6 | 7.7 | 123.6 | 15.0 |
| 2 −4 0 | 1.9819 | 45.74 | 2 | 451.4 | 7.5 | 122.2 | 14.7 |
| 0 4 −6 | 1.9129 | 47.49 | 2 | 615.0 | 12.8 | 97.3 | 8.7 |
| 0 4 6 | 1.9113 | 47.54 | 2 | 611.1 | 12.6 | 96.9 | 8.7 |
| 1 −2 9 | 1.8975 | 47.90 | 2 | 825.2 | 22.6 | 223.3 | 45.4 |
| 1 2 9 | 1.8964 | 47.93 | 2 | 822.0 | 22.4 | 222.7 | 45.1 |
| 1 2 −9 | 1.8963 | 47.93 | 2 | 859.6 | 24.5 | 215.1 | 42.0 |
| −1 2 9 | 1.8950 | 47.97 | 2 | 858.6 | 24.4 | 215.2 | 42.0 |
| 2 0 9 | 1.8557 | 49.05 | 2 | 662.1 | 13.8 | 115.2 | 11.6 |
| 2 0 −9 | 1.8533 | 49.12 | 2 | 646.7 | 13.1 | 111.2 | 10.8 |
| 3 −3 3 | 1.8394 | 49.52 | 2 | 545.0 | 9.1 | 103.9 | 9.3 |
| 3 3 3 | 1.8392 | 49.52 | 2 | 544.6 | 9.1 | 103.9 | 9.3 |
| 3 3 −3 | 1.8386 | 49.54 | 2 | 544.3 | 9.1 | 96.0 | 7.9 |
| −3 3 3 | 1.8377 | 49.57 | 2 | 543.8 | 9.1 | 96.2 | 7.9 |
| 0 5 −3 | 1.8193 | 50.10 | 2 | 467.9 | 6.6 | 114.8 | 11.1 |
| 0 5 3 | 1.8184 | 50.12 | 2 | 474.1 | 6.7 | 115.8 | 11.3 |
| 4 0 3 | 1.7438 | 52.43 | 2 | 668.0 | 12.0 | 203.6 | 32.4 |
| 4 0 −3 | 1.7425 | 52.47 | 2 | 617.2 | 10.3 | 222.3 | 38.6 |
| 1 −3 9 | 1.7320 | 52.81 | 2 | 271.0 | 1.9 | 135.3 | 14.2 |
| 1 3 −9 | 1.7312 | 52.84 | 2 | 269.1 | 1.9 | 117.4 | 10.7 |
| 1 3 9 | 1.7308 | 52.85 | 2 | 274.9 | 2.0 | 136.1 | 14.3 |
| −1 3 9 | 1.7297 | 52.89 | 2 | 269.0 | 1.9 | 117.0 | 10.6 |
| 2 −2 9 | 1.7283 | 52.94 | 2 | 661.0 | 11.5 | 121.6 | 11.4 |
| 2 2 9 | 1.7275 | 52.96 | 2 | 661.6 | 11.5 | 121.8 | 11.4 |
| 2 2 −9 | 1.7265 | 53.00 | 2 | 634.9 | 10.6 | 114.0 | 10.0 |
| −2 2 9 | 1.7254 | 53.03 | 2 | 634.7 | 10.6 | 113.9 | 10.0 |
| 4 2 0 | 1.6908 | 54.20 | 2 | 601.6 | 9.1 | 72.0 | 3.8 |
| 4 −2 0 | 1.6906 | 54.21 | 2 | 600.7 | 9.0 | 71.6 | 3.8 |
| 3 −3 6 | 1.6512 | 55.62 | 2 | 322.7 | 2.5 | 151.7 | 16.4 |
| 3 3 6 | 1.6507 | 55.64 | 2 | 322.5 | 2.5 | 151.7 | 16.4 |
| 3 3 −6 | 1.6498 | 55.67 | 2 | 282.3 | 1.9 | 158.2 | 17.8 |
| −3 3 6 | 1.6487 | 55.71 | 2 | 278.2 | 1.8 | 157.3 | 17.6 |
| 3 −4 3 | 1.6362 | 56.17 | 2 | 723.8 | 12.1 | 159.0 | 17.7 |
| 3 4 3 | 1.6360 | 56.18 | 2 | 718.8 | 11.9 | 157.8 | 17.5 |
| 3 4 −3 | 1.6357 | 56.19 | 2 | 712.8 | 11.7 | 160.3 | 18.0 |
| −3 4 3 | 1.6349 | 56.22 | 2 | 715.7 | 11.8 | 161.4 | 18.2 |
| 2 −5 3 | 1.6257 | 56.57 | 2 | 397.9 | 3.6 | 155.8 | 16.8 |
| 2 5 −3 | 1.6254 | 56.58 | 2 | 474.9 | 5.1 | 148.5 | 15.3 |
| 2 5 3 | 1.6253 | 56.58 | 2 | 398.6 | 3.6 | 156.2 | 16.9 |
| −2 5 3 | 1.6245 | 56.61 | 2 | 473.9 | 5.1 | 148.1 | 15.2 |
| 0 0 12 | 1.6196 | 56.80 | 2 | 253.6 | 1.4 | 114.9 | 9.1 |
| 3 0 9 | 1.6104 | 57.15 | 2 | 312.4 | 2.2 | 167.1 | 19.0 |
| 3 0 −9 | 1.6080 | 57.24 | 2 | 326.6 | 2.4 | 156.6 | 16.7 |
| 1 −5 6 | 1.5963 | 57.71 | 2 | 762.4 | 12.6 | 200.9 | 27.1 |
| 1 5 −6 | 1.5959 | 57.72 | 2 | 702.2 | 10.7 | 202.8 | 27.6 |
| 1 5 6 | 1.5952 | 57.75 | 2 | 763.5 | 12.6 | 200.7 | 27.0 |
| −1 5 6 | 1.5946 | 57.77 | 2 | 705.2 | 10.8 | 203.7 | 27.8 |
| 1 0 12 | 1.5810 | 58.32 | 2 | 822.5 | 14.3 | 218.2 | 31.5 |
| 1 0 −12 | 1.5800 | 58.36 | 2 | 883.0 | 16.5 | 225.0 | 33.4 |
| 0 6 0 | 1.5793 | 58.39 | 2 | 1023.3 | 22.1 | 263.9 | 45.9 |
| 4 3 0 | 1.5705 | 58.74 | 2 | 571.0 | 6.8 | 207.4 | 28.1 |
| 4 −3 0 | 1.5702 | 58.76 | 2 | 573.8 | 6.9 | 208.2 | 28.3 |
| 4 −2 6 | 1.4998 | 61.81 | 2 | 671.2 | 8.4 | 142.9 | 12.4 |
| 4 2 6 | 1.4996 | 61.82 | 2 | 667.0 | 8.3 | 141.9 | 12.2 |
| 4 2 −6 | 1.4983 | 61.88 | 2 | 727.1 | 9.8 | 158.4 | 15.2 |
| −4 2 6 | 1.4977 | 61.90 | 2 | 727.0 | 9.8 | 158.7 | 15.2 |
| 2 −5 6 | 1.4914 | 62.20 | 2 | 650.5 | 7.8 | 152.3 | 13.9 |
| 2 5 −6 | 1.4908 | 62.22 | 2 | 674.3 | 8.3 | 158.7 | 15.1 |
| 2 5 6 | 1.4906 | 62.23 | 2 | 642.8 | 7.6 | 150.6 | 13.6 |
| −2 5 6 | 1.4896 | 62.28 | 2 | 671.2 | 8.2 | 158.6 | 15.0 |
| 3 −5 3 | 1.4529 | 64.04 | 2 | 570.1 | 5.6 | 134.1 | 10.3 |
| 3 5 3 | 1.4527 | 64.04 | 2 | 572.1 | 5.6 | 135.2 | 10.5 |
| 3 5 −3 | 1.4526 | 64.05 | 2 | 571.5 | 5.6 | 127.1 | 9.3 |
| −3 5 3 | 1.4518 | 64.09 | 2 | 564.9 | 5.5 | 125.3 | 9.0 |
| 2 −2 12 | 1.4122 | 66.11 | 2 | 469.3 | 3.5 | 141.5 | 11.0 |
| 2 2 12 | 1.4116 | 66.14 | 2 | 468.9 | 3.5 | 141.3 | 11.0 |
| 2 2 −12 | 1.4109 | 66.18 | 2 | 411.9 | 2.7 | 154.3 | 13.1 |
| −2 2 12 | 1.4102 | 66.22 | 2 | 412.2 | 2.7 | 154.5 | 13.1 |
| 1 −5 9 | 1.3984 | 66.85 | 2 | 536.3 | 4.5 | 155.5 | 13.1 |
| 1 5 −9 | 1.3980 | 66.87 | 2 | 536.8 | 4.5 | 172.7 | 16.1 |
| 1 5 9 | 1.3973 | 66.91 | 2 | 532.3 | 4.4 | 155.0 | 13.0 |
| −1 5 9 | 1.3967 | 66.94 | 2 | 531.3 | 4.4 | 171.5 | 15.9 |
| 4 −1 9 | 1.3735 | 68.22 | 2 | 604.0 | 5.5 | 124.1 | 8.1 |
| 4 1 9 | 1.3734 | 68.23 | 2 | 602.5 | 5.5 | 123.6 | 8.0 |
| 3 −5 6 | 1.3547 | 69.31 | 2 | 434.0 | 2.7 | 123.7 | 7.9 |
| 5 2 3 | 1.3545 | 69.32 | 2 | 497.9 | 3.6 | 124.2 | 7.9 |
| 5 −2 3 | 1.3545 | 69.32 | 2 | 497.8 | 3.6 | 124.1 | 7.9 |
| 3 5 6 | 1.3542 | 69.34 | 2 | 430.8 | 2.7 | 122.4 | 7.7 |

### Limits

As a test, six supercells were drawn from the harmonic phonons' own distribution of displacements, with zero-point motion. This is the rms force that the harmonic constants miss in them, as a share of the whole, at the first of 100, 300 and 600 K where it passes 40%. A large share need not shift an element's mean frequency much.

| T (K) | All atoms of F1 | Cr | Se | Yb | U |
| --- | --- | --- | --- | --- | --- |
| 600 | 39% | 37% | 38% | 43% | 43% |

Texture, absorption, anomalous scattering and diffuse scattering are left out. Each ordering is periodic, so lines that come only from its order would be weaker, broader or absent in a disordered sample. The neutron pattern is the nuclei's alone, with no magnetic lines. For Yb in F1 43% of the rms force isn't harmonic at 600 K, so that element's motion is rough from there. No separate long-range electric term is added to the phonons, so the splitting of longitudinal from transverse optical modes is missing at Γ and rough near it.

The cell of F1 is still PET-OMat's, as DFT didn't relax it, so the peaks' shifts between the two cells are no test of either.

## Local structure and the atoms' vibrations of polymorph F1

The potential here is PET-OMat (pet-omat-s v1.0.0), an open one that learned PBE and covers these elements. It has no spin–orbit coupling, and no bar covers that. U is given a mass of 238.03, and the heat and damage of radioactive decay are left out.

Total scattering and X-ray absorption fine structure see distances between atoms, blurred by vibration. Neighbours tend to move together, so the blur is less than their separate motions would give. For two atoms joined by the unit vector d, the mean square relative displacement is σ² = d·U₁·d + d·U₂·d − 2⟨(d·u₁)(d·u₂)⟩, where U is an atom's own mean square displacement and the last term is summed over all the phonons with their phases.

Polymorph F1's values are those of ordering F1-4 (P1, 60 atoms) alone. It stands for 100% of the weight at 300 K, which is its own and that of any other orderings that weren't calculated and are assigned to it. It is periodic, so disorder among the sites isn't included.

### Polymorph F1

The phonons are PET-OMat's, from a supercell of 360 atoms and a mesh of 10×8×4 wave vectors. Distances are those of its static structure, with no thermal expansion.

#### Near contacts

Each row is a set of contacts that symmetry makes equal, in the first shell of its two elements. Two elements are listed if their shortest distance is within 1.25 times the larger of their nearest-neighbour distances. A shell ends at the widest gap in their distances that begins within 1.35 times the shortest. σ² is in Å². The last column is the share of the two atoms' separate motion at 300 K that their moving together removes.

| Pair | Length (Å) | In the primitive cell | σ² at 20 K | σ² at 100 K | σ² at 200 K | σ² at 300 K | σ² at 450 K | σ² at 600 K | Correlation |
| --- | --- | --- | --- | --- | --- | --- | --- | --- | --- |
| Cr–Se | 2.536 | 1 | 0.0025 | 0.0029 | 0.0042 | 0.0058 | 0.0083 | 0.0109 | 63% |
| Cr–Se | 2.536 | 1 | 0.0026 | 0.0029 | 0.0042 | 0.0058 | 0.0084 | 0.0111 | 64% |
| Cr–Se | 2.536 | 1 | 0.0026 | 0.0029 | 0.0042 | 0.0058 | 0.0084 | 0.0110 | 65% |
| Cr–Se | 2.537 | 1 | 0.0026 | 0.0030 | 0.0044 | 0.0061 | 0.0088 | 0.0115 | 65% |
| Cr–Se | 2.537 | 1 | 0.0025 | 0.0029 | 0.0042 | 0.0057 | 0.0083 | 0.0109 | 64% |
| Cr–Se | 2.538 | 1 | 0.0026 | 0.0030 | 0.0044 | 0.0061 | 0.0088 | 0.0115 | 66% |
| Cr–Se | 2.539 | 1 | 0.0026 | 0.0031 | 0.0045 | 0.0062 | 0.0090 | 0.0119 | 63% |
| Cr–Se | 2.540 | 1 | 0.0027 | 0.0031 | 0.0046 | 0.0064 | 0.0092 | 0.0121 | 65% |
| Cr–Se | 2.541 | 1 | 0.0026 | 0.0031 | 0.0045 | 0.0063 | 0.0091 | 0.0119 | 63% |
| Cr–Se | 2.541 | 1 | 0.0027 | 0.0031 | 0.0045 | 0.0063 | 0.0091 | 0.0120 | 63% |
| Cr–Se | 2.543 | 1 | 0.0027 | 0.0031 | 0.0046 | 0.0064 | 0.0093 | 0.0122 | 64% |
| Cr–Se | 2.544 | 1 | 0.0027 | 0.0031 | 0.0046 | 0.0064 | 0.0092 | 0.0121 | 62% |
| Cr–Se | 2.546 | 1 | 0.0026 | 0.0030 | 0.0045 | 0.0062 | 0.0089 | 0.0117 | 62% |
| Cr–Se | 2.547 | 1 | 0.0027 | 0.0031 | 0.0046 | 0.0063 | 0.0091 | 0.0120 | 63% |
| Cr–Se | 2.548 | 1 | 0.0027 | 0.0031 | 0.0046 | 0.0063 | 0.0092 | 0.0121 | 63% |
| Cr–Se | 2.548 | 1 | 0.0026 | 0.0031 | 0.0045 | 0.0063 | 0.0090 | 0.0119 | 62% |
| Cr–Se | 2.550 | 1 | 0.0026 | 0.0031 | 0.0045 | 0.0063 | 0.0090 | 0.0119 | 62% |
| Cr–Se | 2.550 | 1 | 0.0027 | 0.0031 | 0.0045 | 0.0063 | 0.0091 | 0.0120 | 62% |
| Cr–Se | 2.550 | 1 | 0.0026 | 0.0030 | 0.0045 | 0.0062 | 0.0089 | 0.0118 | 61% |
| Cr–Se | 2.551 | 1 | 0.0027 | 0.0031 | 0.0046 | 0.0064 | 0.0093 | 0.0122 | 61% |
| Cr–Se | 2.551 | 1 | 0.0027 | 0.0031 | 0.0045 | 0.0063 | 0.0091 | 0.0120 | 62% |
| Cr–Se | 2.552 | 1 | 0.0027 | 0.0031 | 0.0046 | 0.0063 | 0.0091 | 0.0120 | 61% |
| Cr–Se | 2.552 | 1 | 0.0027 | 0.0031 | 0.0046 | 0.0064 | 0.0093 | 0.0123 | 61% |
| Cr–Se | 2.552 | 1 | 0.0026 | 0.0031 | 0.0045 | 0.0062 | 0.0090 | 0.0118 | 61% |
| Cr–Se | 2.553 | 1 | 0.0027 | 0.0031 | 0.0046 | 0.0064 | 0.0092 | 0.0121 | 62% |
| Cr–Se | 2.554 | 1 | 0.0027 | 0.0031 | 0.0046 | 0.0064 | 0.0093 | 0.0122 | 61% |
| Cr–Se | 2.555 | 1 | 0.0027 | 0.0032 | 0.0047 | 0.0066 | 0.0095 | 0.0125 | 61% |
| Cr–Se | 2.555 | 1 | 0.0027 | 0.0032 | 0.0047 | 0.0065 | 0.0095 | 0.0125 | 61% |
| Cr–Se | 2.555 | 1 | 0.0028 | 0.0033 | 0.0049 | 0.0068 | 0.0099 | 0.0130 | 60% |
| Cr–Se | 2.555 | 1 | 0.0027 | 0.0031 | 0.0046 | 0.0064 | 0.0092 | 0.0122 | 62% |
| Cr–Se | 2.556 | 1 | 0.0027 | 0.0031 | 0.0046 | 0.0064 | 0.0093 | 0.0122 | 62% |
| Cr–Se | 2.557 | 1 | 0.0027 | 0.0032 | 0.0047 | 0.0065 | 0.0094 | 0.0123 | 62% |
| Cr–Se | 2.557 | 1 | 0.0027 | 0.0031 | 0.0047 | 0.0065 | 0.0094 | 0.0123 | 62% |
| Cr–Se | 2.557 | 1 | 0.0028 | 0.0033 | 0.0049 | 0.0068 | 0.0099 | 0.0130 | 60% |
| Cr–Se | 2.561 | 1 | 0.0027 | 0.0032 | 0.0047 | 0.0066 | 0.0095 | 0.0125 | 62% |
| Cr–Se | 2.562 | 1 | 0.0027 | 0.0032 | 0.0047 | 0.0066 | 0.0096 | 0.0126 | 62% |
| Cr–Se | 2.562 | 1 | 0.0027 | 0.0032 | 0.0047 | 0.0066 | 0.0095 | 0.0126 | 61% |
| Cr–Se | 2.564 | 1 | 0.0027 | 0.0032 | 0.0048 | 0.0066 | 0.0096 | 0.0127 | 61% |
| Cr–Se | 2.565 | 1 | 0.0028 | 0.0033 | 0.0049 | 0.0069 | 0.0099 | 0.0131 | 60% |
| Cr–Se | 2.566 | 1 | 0.0028 | 0.0033 | 0.0049 | 0.0069 | 0.0100 | 0.0132 | 60% |
| Cr–Se | 2.568 | 1 | 0.0028 | 0.0033 | 0.0050 | 0.0070 | 0.0102 | 0.0134 | 60% |
| Cr–Se | 2.568 | 1 | 0.0028 | 0.0033 | 0.0050 | 0.0070 | 0.0102 | 0.0135 | 60% |
| Cr–Se | 2.568 | 1 | 0.0028 | 0.0033 | 0.0049 | 0.0068 | 0.0098 | 0.0129 | 60% |
| Cr–Se | 2.569 | 1 | 0.0028 | 0.0032 | 0.0049 | 0.0068 | 0.0098 | 0.0129 | 60% |
| Cr–Se | 2.572 | 1 | 0.0028 | 0.0033 | 0.0050 | 0.0069 | 0.0101 | 0.0133 | 61% |
| Cr–Se | 2.573 | 1 | 0.0028 | 0.0033 | 0.0050 | 0.0070 | 0.0101 | 0.0133 | 61% |
| Cr–Se | 2.576 | 1 | 0.0028 | 0.0034 | 0.0051 | 0.0072 | 0.0104 | 0.0137 | 59% |
| Cr–Se | 2.576 | 1 | 0.0029 | 0.0034 | 0.0051 | 0.0072 | 0.0104 | 0.0138 | 59% |
| Cr–Se | 2.588 | 1 | 0.0031 | 0.0038 | 0.0059 | 0.0083 | 0.0121 | 0.0159 | 48% |
| Cr–Se | 2.589 | 1 | 0.0031 | 0.0038 | 0.0059 | 0.0083 | 0.0121 | 0.0160 | 48% |
| Cr–Se | 2.595 | 1 | 0.0031 | 0.0039 | 0.0060 | 0.0085 | 0.0124 | 0.0164 | 47% |
| Cr–Se | 2.595 | 1 | 0.0031 | 0.0039 | 0.0060 | 0.0085 | 0.0124 | 0.0164 | 47% |
| Cr–Se | 2.595 | 1 | 0.0031 | 0.0038 | 0.0060 | 0.0085 | 0.0123 | 0.0163 | 49% |
| Cr–Se | 2.595 | 1 | 0.0031 | 0.0038 | 0.0060 | 0.0085 | 0.0123 | 0.0163 | 50% |
| Cr–Se | 2.595 | 1 | 0.0031 | 0.0038 | 0.0060 | 0.0085 | 0.0123 | 0.0163 | 50% |
| Cr–Se | 2.595 | 1 | 0.0031 | 0.0039 | 0.0060 | 0.0085 | 0.0124 | 0.0164 | 49% |
| Cr–Se | 2.598 | 1 | 0.0031 | 0.0039 | 0.0060 | 0.0085 | 0.0124 | 0.0164 | 50% |
| Cr–Se | 2.598 | 1 | 0.0031 | 0.0038 | 0.0059 | 0.0084 | 0.0122 | 0.0161 | 51% |
| Cr–Se | 2.600 | 1 | 0.0031 | 0.0039 | 0.0061 | 0.0086 | 0.0125 | 0.0165 | 50% |
| Cr–Se | 2.600 | 1 | 0.0031 | 0.0038 | 0.0060 | 0.0085 | 0.0123 | 0.0163 | 51% |
| Cr–Se | 2.601 | 1 | 0.0031 | 0.0038 | 0.0060 | 0.0085 | 0.0124 | 0.0163 | 51% |
| Cr–Se | 2.602 | 1 | 0.0031 | 0.0039 | 0.0060 | 0.0085 | 0.0124 | 0.0164 | 50% |
| Cr–Se | 2.603 | 1 | 0.0031 | 0.0039 | 0.0062 | 0.0088 | 0.0128 | 0.0169 | 47% |
| Cr–Se | 2.606 | 1 | 0.0032 | 0.0040 | 0.0062 | 0.0088 | 0.0129 | 0.0170 | 47% |
| Cr–Se | 2.608 | 1 | 0.0032 | 0.0041 | 0.0064 | 0.0091 | 0.0133 | 0.0175 | 46% |
| Cr–Se | 2.610 | 1 | 0.0032 | 0.0041 | 0.0065 | 0.0092 | 0.0134 | 0.0177 | 46% |
| Cr–Se | 2.610 | 1 | 0.0031 | 0.0039 | 0.0062 | 0.0087 | 0.0127 | 0.0168 | 49% |
| Cr–Se | 2.612 | 1 | 0.0031 | 0.0039 | 0.0062 | 0.0088 | 0.0128 | 0.0169 | 49% |
| Cr–Se | 2.614 | 1 | 0.0032 | 0.0041 | 0.0065 | 0.0092 | 0.0134 | 0.0177 | 45% |
| Cr–Se | 2.616 | 1 | 0.0032 | 0.0041 | 0.0065 | 0.0093 | 0.0135 | 0.0179 | 45% |
| Cr–Se | 2.616 | 1 | 0.0031 | 0.0040 | 0.0062 | 0.0088 | 0.0129 | 0.0171 | 49% |
| Cr–Se | 2.617 | 1 | 0.0032 | 0.0040 | 0.0063 | 0.0089 | 0.0130 | 0.0172 | 48% |
| Yb–Se | 2.771 | 1 | 0.0019 | 0.0024 | 0.0038 | 0.0054 | 0.0078 | 0.0104 | 70% |
| Yb–Se | 2.785 | 1 | 0.0019 | 0.0025 | 0.0040 | 0.0056 | 0.0083 | 0.0109 | 70% |
| Yb–Se | 2.792 | 1 | 0.0020 | 0.0026 | 0.0042 | 0.0059 | 0.0087 | 0.0115 | 68% |
| Yb–Se | 2.804 | 1 | 0.0020 | 0.0027 | 0.0044 | 0.0062 | 0.0091 | 0.0121 | 67% |
| Yb–Se | 2.805 | 1 | 0.0020 | 0.0027 | 0.0044 | 0.0063 | 0.0093 | 0.0123 | 69% |
| Yb–Se | 2.815 | 1 | 0.0021 | 0.0028 | 0.0045 | 0.0065 | 0.0095 | 0.0126 | 65% |
| Yb–Se | 2.817 | 1 | 0.0020 | 0.0028 | 0.0046 | 0.0066 | 0.0098 | 0.0129 | 68% |
| Yb–Se | 2.833 | 1 | 0.0021 | 0.0030 | 0.0050 | 0.0071 | 0.0105 | 0.0139 | 67% |
| Yb–Se | 2.851 | 1 | 0.0021 | 0.0030 | 0.0050 | 0.0072 | 0.0107 | 0.0141 | 65% |
| Yb–Se | 2.852 | 1 | 0.0021 | 0.0030 | 0.0050 | 0.0072 | 0.0106 | 0.0140 | 64% |
| Yb–Se | 2.854 | 1 | 0.0022 | 0.0031 | 0.0053 | 0.0076 | 0.0112 | 0.0148 | 64% |
| Yb–Se | 2.856 | 1 | 0.0022 | 0.0032 | 0.0055 | 0.0079 | 0.0116 | 0.0154 | 62% |
| Yb–Se | 2.858 | 1 | 0.0022 | 0.0033 | 0.0055 | 0.0079 | 0.0117 | 0.0155 | 62% |
| Yb–Se | 2.862 | 1 | 0.0022 | 0.0032 | 0.0054 | 0.0078 | 0.0115 | 0.0153 | 62% |
| Yb–Se | 2.863 | 1 | 0.0022 | 0.0033 | 0.0056 | 0.0080 | 0.0118 | 0.0157 | 62% |
| Yb–Se | 2.863 | 1 | 0.0022 | 0.0033 | 0.0056 | 0.0080 | 0.0119 | 0.0157 | 62% |
| Yb–Se | 2.863 | 1 | 0.0022 | 0.0032 | 0.0055 | 0.0079 | 0.0117 | 0.0155 | 62% |
| Yb–Se | 2.864 | 1 | 0.0023 | 0.0034 | 0.0058 | 0.0085 | 0.0125 | 0.0166 | 64% |
| Yb–Se | 2.864 | 1 | 0.0023 | 0.0034 | 0.0058 | 0.0084 | 0.0124 | 0.0165 | 64% |
| Yb–Se | 2.865 | 1 | 0.0022 | 0.0033 | 0.0057 | 0.0082 | 0.0121 | 0.0160 | 63% |
| Yb–Se | 2.867 | 1 | 0.0022 | 0.0033 | 0.0056 | 0.0082 | 0.0121 | 0.0160 | 63% |
| Yb–Se | 2.871 | 1 | 0.0023 | 0.0033 | 0.0056 | 0.0080 | 0.0119 | 0.0157 | 62% |
| Yb–Se | 2.871 | 1 | 0.0025 | 0.0038 | 0.0065 | 0.0095 | 0.0140 | 0.0186 | 71% |
| Yb–Se | 2.872 | 1 | 0.0023 | 0.0033 | 0.0056 | 0.0081 | 0.0120 | 0.0159 | 62% |
| Yb–Se | 2.876 | 1 | 0.0022 | 0.0033 | 0.0056 | 0.0082 | 0.0120 | 0.0159 | 64% |
| Yb–Se | 2.876 | 1 | 0.0025 | 0.0038 | 0.0066 | 0.0096 | 0.0141 | 0.0187 | 70% |
| Yb–Se | 2.886 | 1 | 0.0026 | 0.0039 | 0.0067 | 0.0098 | 0.0145 | 0.0192 | 66% |
| Yb–Se | 2.886 | 1 | 0.0026 | 0.0039 | 0.0068 | 0.0099 | 0.0146 | 0.0194 | 66% |
| Yb–Se | 2.892 | 1 | 0.0026 | 0.0040 | 0.0069 | 0.0101 | 0.0149 | 0.0197 | 66% |
| Yb–Se | 2.894 | 1 | 0.0026 | 0.0040 | 0.0069 | 0.0101 | 0.0149 | 0.0197 | 65% |
| Yb–Se | 2.897 | 1 | 0.0026 | 0.0039 | 0.0067 | 0.0098 | 0.0145 | 0.0192 | 60% |
| Yb–Se | 2.897 | 1 | 0.0026 | 0.0039 | 0.0068 | 0.0098 | 0.0145 | 0.0193 | 60% |
| Yb–Se | 2.948 | 1 | 0.0028 | 0.0046 | 0.0081 | 0.0119 | 0.0176 | 0.0234 | 55% |
| Yb–Se | 2.953 | 1 | 0.0028 | 0.0046 | 0.0081 | 0.0119 | 0.0177 | 0.0235 | 54% |
| Yb–Se | 2.954 | 1 | 0.0029 | 0.0048 | 0.0086 | 0.0125 | 0.0186 | 0.0247 | 52% |
| Yb–Se | 2.958 | 1 | 0.0029 | 0.0049 | 0.0087 | 0.0128 | 0.0189 | 0.0252 | 51% |
| Yb–Se | 3.261 | 1 | 0.0048 | 0.0126 | 0.0241 | 0.0358 | 0.0535 | 0.0712 | −14% |
| Yb–Se | 3.267 | 1 | 0.0049 | 0.0129 | 0.0246 | 0.0366 | 0.0548 | 0.0729 | −15% |
| Yb–Se | 3.281 | 1 | 0.0045 | 0.0117 | 0.0223 | 0.0331 | 0.0494 | 0.0658 | −9% |
| Yb–Se | 3.282 | 1 | 0.0049 | 0.0131 | 0.0252 | 0.0375 | 0.0560 | 0.0746 | −17% |
| Yb–Se | 3.284 | 1 | 0.0050 | 0.0133 | 0.0256 | 0.0381 | 0.0569 | 0.0758 | −18% |
| Yb–Se | 3.289 | 1 | 0.0044 | 0.0112 | 0.0214 | 0.0317 | 0.0474 | 0.0631 | −11% |
| Yb–Se | 3.290 | 1 | 0.0046 | 0.0119 | 0.0227 | 0.0337 | 0.0504 | 0.0671 | −10% |
| Yb–Se | 3.291 | 1 | 0.0052 | 0.0147 | 0.0284 | 0.0423 | 0.0632 | 0.0842 | −19% |
| Yb–Se | 3.302 | 1 | 0.0054 | 0.0154 | 0.0298 | 0.0443 | 0.0663 | 0.0883 | −22% |
| Yb–Se | 3.303 | 1 | 0.0045 | 0.0114 | 0.0217 | 0.0323 | 0.0482 | 0.0641 | −12% |
| Yb–Se | 3.305 | 1 | 0.0049 | 0.0135 | 0.0260 | 0.0386 | 0.0577 | 0.0769 | −16% |
| Yb–Se | 3.305 | 1 | 0.0049 | 0.0134 | 0.0257 | 0.0382 | 0.0571 | 0.0760 | −16% |
| U–Se | 2.798 | 1 | 0.0017 | 0.0021 | 0.0034 | 0.0048 | 0.0070 | 0.0092 | 72% |
| U–Se | 2.800 | 1 | 0.0017 | 0.0021 | 0.0034 | 0.0048 | 0.0070 | 0.0093 | 72% |
| U–Se | 2.802 | 1 | 0.0017 | 0.0022 | 0.0034 | 0.0048 | 0.0071 | 0.0093 | 71% |
| U–Se | 2.806 | 1 | 0.0017 | 0.0022 | 0.0035 | 0.0049 | 0.0072 | 0.0095 | 71% |
| U–Se | 2.807 | 1 | 0.0017 | 0.0022 | 0.0036 | 0.0051 | 0.0074 | 0.0098 | 73% |
| U–Se | 2.810 | 1 | 0.0017 | 0.0023 | 0.0036 | 0.0051 | 0.0075 | 0.0099 | 73% |
| U–Se | 2.885 | 1 | 0.0020 | 0.0028 | 0.0047 | 0.0068 | 0.0100 | 0.0132 | 67% |
| U–Se | 2.888 | 1 | 0.0021 | 0.0030 | 0.0050 | 0.0072 | 0.0106 | 0.0141 | 64% |
| U–Se | 2.889 | 1 | 0.0021 | 0.0030 | 0.0050 | 0.0072 | 0.0107 | 0.0141 | 63% |
| U–Se | 2.892 | 1 | 0.0020 | 0.0028 | 0.0047 | 0.0068 | 0.0100 | 0.0132 | 62% |
| U–Se | 2.893 | 1 | 0.0020 | 0.0028 | 0.0047 | 0.0068 | 0.0101 | 0.0133 | 62% |
| U–Se | 2.894 | 1 | 0.0020 | 0.0028 | 0.0047 | 0.0068 | 0.0100 | 0.0132 | 63% |
| U–Se | 2.898 | 1 | 0.0022 | 0.0032 | 0.0054 | 0.0078 | 0.0115 | 0.0152 | 68% |
| U–Se | 2.899 | 1 | 0.0022 | 0.0032 | 0.0054 | 0.0078 | 0.0115 | 0.0153 | 67% |
| U–Se | 2.899 | 1 | 0.0022 | 0.0031 | 0.0053 | 0.0077 | 0.0113 | 0.0150 | 66% |
| U–Se | 2.899 | 1 | 0.0020 | 0.0029 | 0.0050 | 0.0072 | 0.0106 | 0.0140 | 63% |
| U–Se | 2.900 | 1 | 0.0022 | 0.0031 | 0.0053 | 0.0077 | 0.0114 | 0.0151 | 66% |
| U–Se | 2.903 | 1 | 0.0020 | 0.0029 | 0.0049 | 0.0070 | 0.0104 | 0.0138 | 61% |
| U–Se | 2.903 | 1 | 0.0020 | 0.0029 | 0.0049 | 0.0070 | 0.0104 | 0.0138 | 60% |
| U–Se | 2.905 | 1 | 0.0022 | 0.0032 | 0.0055 | 0.0080 | 0.0117 | 0.0156 | 68% |
| U–Se | 2.906 | 1 | 0.0022 | 0.0032 | 0.0055 | 0.0080 | 0.0118 | 0.0157 | 69% |
| U–Se | 2.907 | 1 | 0.0020 | 0.0031 | 0.0052 | 0.0075 | 0.0111 | 0.0148 | 64% |
| U–Se | 2.908 | 1 | 0.0021 | 0.0031 | 0.0052 | 0.0076 | 0.0112 | 0.0148 | 65% |
| U–Se | 2.915 | 1 | 0.0021 | 0.0032 | 0.0055 | 0.0079 | 0.0117 | 0.0155 | 66% |
| U–Se | 2.918 | 1 | 0.0022 | 0.0032 | 0.0054 | 0.0079 | 0.0116 | 0.0154 | 59% |
| U–Se | 2.919 | 1 | 0.0021 | 0.0030 | 0.0051 | 0.0074 | 0.0109 | 0.0145 | 60% |
| U–Se | 2.920 | 1 | 0.0022 | 0.0032 | 0.0055 | 0.0079 | 0.0117 | 0.0155 | 59% |
| U–Se | 2.921 | 1 | 0.0021 | 0.0030 | 0.0051 | 0.0074 | 0.0109 | 0.0144 | 60% |
| U–Se | 2.924 | 1 | 0.0021 | 0.0031 | 0.0053 | 0.0077 | 0.0113 | 0.0150 | 61% |
| U–Se | 2.926 | 1 | 0.0021 | 0.0031 | 0.0052 | 0.0075 | 0.0111 | 0.0147 | 58% |
| U–Se | 2.926 | 1 | 0.0021 | 0.0031 | 0.0053 | 0.0077 | 0.0113 | 0.0150 | 61% |
| U–Se | 2.927 | 1 | 0.0021 | 0.0031 | 0.0052 | 0.0075 | 0.0110 | 0.0146 | 58% |
| U–Se | 2.927 | 1 | 0.0021 | 0.0031 | 0.0052 | 0.0075 | 0.0111 | 0.0147 | 58% |
| U–Se | 2.929 | 1 | 0.0021 | 0.0031 | 0.0052 | 0.0075 | 0.0111 | 0.0147 | 58% |
| U–Se | 2.938 | 1 | 0.0023 | 0.0035 | 0.0061 | 0.0089 | 0.0131 | 0.0174 | 59% |
| U–Se | 2.941 | 1 | 0.0023 | 0.0035 | 0.0061 | 0.0089 | 0.0131 | 0.0174 | 59% |
| U–Se | 3.210 | 1 | 0.0032 | 0.0071 | 0.0132 | 0.0195 | 0.0291 | 0.0387 | 14% |
| U–Se | 3.215 | 1 | 0.0032 | 0.0072 | 0.0135 | 0.0200 | 0.0297 | 0.0396 | 12% |
| U–Se | 3.223 | 1 | 0.0033 | 0.0075 | 0.0140 | 0.0206 | 0.0308 | 0.0410 | 10% |
| U–Se | 3.225 | 1 | 0.0033 | 0.0075 | 0.0140 | 0.0207 | 0.0309 | 0.0411 | 9% |
| U–Se | 3.253 | 1 | 0.0037 | 0.0090 | 0.0170 | 0.0253 | 0.0377 | 0.0502 | 5% |
| U–Se | 3.257 | 1 | 0.0038 | 0.0091 | 0.0172 | 0.0255 | 0.0381 | 0.0507 | 5% |
| U–Se | 3.266 | 1 | 0.0038 | 0.0088 | 0.0166 | 0.0246 | 0.0367 | 0.0488 | 3% |
| U–Se | 3.268 | 1 | 0.0040 | 0.0098 | 0.0186 | 0.0276 | 0.0413 | 0.0549 | −1% |
| U–Se | 3.269 | 1 | 0.0038 | 0.0089 | 0.0168 | 0.0249 | 0.0371 | 0.0494 | 2% |
| U–Se | 3.272 | 1 | 0.0035 | 0.0080 | 0.0150 | 0.0222 | 0.0332 | 0.0441 | 3% |
| U–Se | 3.278 | 1 | 0.0035 | 0.0082 | 0.0154 | 0.0228 | 0.0340 | 0.0452 | 2% |
| U–Se | 3.288 | 1 | 0.0042 | 0.0105 | 0.0201 | 0.0298 | 0.0445 | 0.0593 | −5% |

Where a shell is narrow, a measurement sees its thermal σ² and the static variance of its lengths added together. By kind, and split at any gap of over 0.2 Å, these are:

| Pair | Contacts in the primitive cell | Mean length (Å) | Static variance (Å²) | Thermal σ² at 20 K (Å²) | At 300 K | Range of lengths (Å) | Range of σ² at 300 K |
| --- | --- | --- | --- | --- | --- | --- | --- |
| Cr–Se | 72 | 2.570 | 0.0006 | 0.0028 | 0.0072 | 2.536 to 2.617 | 0.0057 to 0.0093 |
| Yb–Se from 2.77 Å | 36 | 2.865 | 0.0020 | 0.0023 | 0.0085 | 2.771 to 2.958 | 0.0054 to 0.0128 |
| Yb–Se from 3.26 Å | 12 | 3.288 | 0.0002 | 0.0048 | 0.0369 | 3.261 to 3.305 | 0.0317 to 0.0443 |
| U–Se from 2.80 Å | 36 | 2.892 | 0.0018 | 0.0020 | 0.0071 | 2.798 to 2.941 | 0.0048 to 0.0089 |
| U–Se from 3.21 Å | 12 | 3.252 | 0.0007 | 0.0036 | 0.0236 | 3.210 to 3.288 | 0.0195 to 0.0298 |

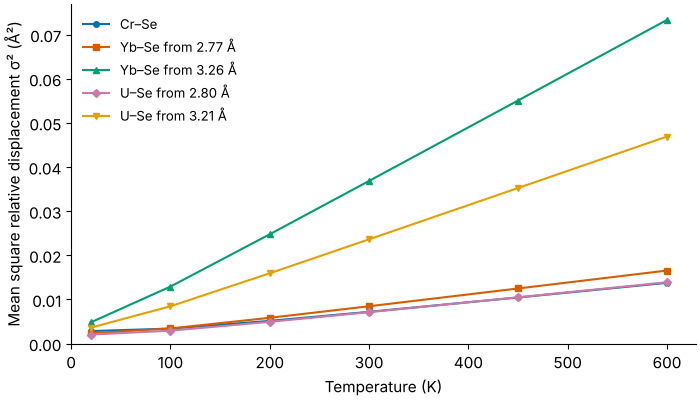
The mean σ² of each kind of near contact in F1. A stiff bond has a small value that rises slowly.

#### Pair distribution

Every pair within 13.5 Å adds a Gaussian of variance σ² at its distance. With ρᵢⱼ(r) the pairs of two elements per Å and per atom, each counted from both of its atoms, ρ the atoms per Å³ and w an element's weight, G(r) = Σ wᵢ·wⱼ·ρᵢⱼ(r)/(⟨w⟩²·r) − 4πr·ρ. Here ρ = 1/21.719. For X-rays w is taken as the atomic number, and for neutrons it is the natural element's scattering length in pymatgen's table. At 300 K, in 1/Å²:

| r (Å) | X-rays | neutrons |
| --- | --- | --- |
| 1.20 | −0.69 | −0.69 |
| 1.30 | −0.75 | −0.75 |
| 1.40 | −0.81 | −0.81 |
| 1.50 | −0.87 | −0.87 |
| 1.60 | −0.93 | −0.93 |
| 1.70 | −0.98 | −0.98 |
| 1.80 | −1.04 | −1.04 |
| 1.90 | −1.10 | −1.10 |
| 2.00 | −1.16 | −1.16 |
| 2.10 | −1.22 | −1.22 |
| 2.20 | −1.27 | −1.27 |
| 2.30 | −1.32 | −1.31 |
| 2.40 | −1.06 | −1.05 |
| 2.50 | 0.12 | 0.21 |
| 2.60 | 0.41 | 0.52 |
| 2.70 | 0.15 | 0.18 |
| 2.80 | 2.62 | 2.34 |
| 2.90 | 3.60 | 2.95 |
| 3.00 | 1.02 | 0.60 |
| 3.10 | −0.75 | −0.88 |
| 3.20 | −0.90 | −1.00 |
| 3.30 | −0.73 | −0.68 |
| 3.40 | −0.10 | 0.45 |
| 3.50 | 1.15 | 2.27 |
| 3.60 | 1.96 | 3.19 |
| 3.70 | 1.77 | 2.80 |
| 3.80 | 0.88 | 1.61 |
| 3.90 | −0.26 | 0.17 |
| 4.00 | −1.19 | −0.96 |
| 4.10 | −1.66 | −1.65 |
| 4.20 | −1.44 | −1.79 |
| 4.30 | −0.76 | −1.52 |
| 4.40 | −0.62 | −1.41 |
| 4.50 | −1.25 | −1.68 |
| 4.60 | −1.74 | −1.89 |
| 4.70 | −1.60 | −1.69 |
| 4.80 | −0.90 | −1.06 |
| 4.90 | 0.18 | −0.17 |
| 5.00 | 1.38 | 0.87 |
| 5.10 | 1.91 | 1.51 |
| 5.20 | 1.34 | 1.13 |
| 5.30 | 0.71 | 0.52 |
| 5.40 | 0.36 | 0.12 |
| 5.50 | −0.05 | −0.22 |
| 5.60 | −0.05 | −0.02 |
| 5.70 | 0.60 | 0.86 |
| 5.80 | 1.17 | 1.44 |
| 5.90 | 0.78 | 0.79 |
| 6.00 | −0.15 | −0.36 |
| 6.10 | −0.56 | −0.75 |
| 6.20 | 0.02 | −0.07 |
| 6.30 | 1.00 | 1.06 |
| 6.40 | 1.29 | 1.57 |
| 6.50 | 0.55 | 0.93 |
| 6.60 | −0.55 | −0.21 |
| 6.70 | −1.21 | −0.81 |
| 6.80 | −1.37 | −0.73 |
| 6.90 | −1.29 | −0.53 |
| 7.00 | −0.94 | −0.35 |
| 7.10 | −0.14 | 0.10 |
| 7.20 | 0.40 | 0.42 |
| 7.30 | −0.01 | 0.06 |
| 7.40 | −0.49 | −0.51 |
| 7.50 | −0.16 | −0.67 |
| 7.60 | 0.45 | −0.60 |
| 7.70 | 0.72 | −0.57 |
| 7.80 | 0.68 | −0.54 |
| 7.90 | 0.34 | −0.59 |
| 8.00 | −0.18 | −0.69 |

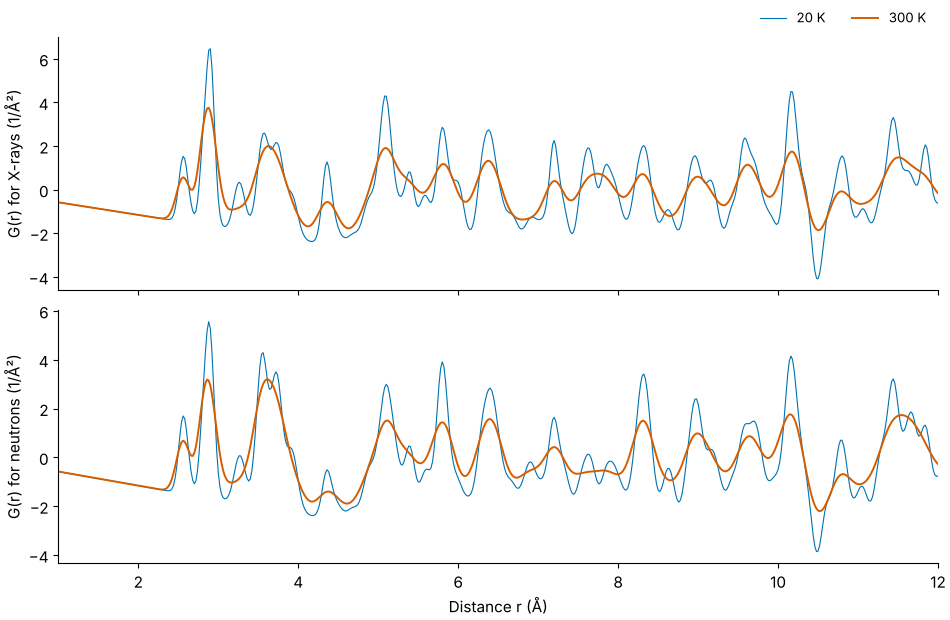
The reduced pair distribution function of F1 at 20 and 300 K, weighted for X-rays and for neutrons. The peaks' widths come from harmonic vibration alone, with no instrument's blur.

#### Kinetic energies and isotopes

An atom's kinetic energy K is half of its share of every mode's energy, and its mean force constant is its mass times its mean square angular frequency. K exceeds the classical 3kT/2 by an amount that, when hot, goes as the force constant over the mass, so among one element's sites the stiffest draws the heavy isotopes most. Modes too soft to count elsewhere are given their classical energy here. For a nominal isotope one unit heavier than the element's mean mass m, whether or not it has one, ln β = (K/kT − 3/2)/(m + 1), to first order in the mass. For the first site below at 300 K that is (41.413/25.852 − 1.5)/(52.00 + 1) = 1.92×10⁻³. Between two phases at equilibrium the difference of their 1000 ln β is the vibrational part of the fractionation, per thousand. In the heaviest elements the nucleus's size matters more.

| Element | Atoms | Nearest neighbour (Å) | K at 20 K (meV) | K at 300 K | K at 600 K | Force constant (N/m) | 1000 ln β at 300 K | At 600 K |
| --- | --- | --- | --- | --- | --- | --- | --- | --- |
| Cr | 1 | 2.546 | 16.988 | 41.413 | 78.890 | 110 | 1.92 | 0.49 |
| Cr | 1 | 2.539 | 16.479 | 41.285 | 78.824 | 105 | 1.83 | 0.46 |
| Cr | 1 | 2.541 | 16.534 | 41.299 | 78.832 | 106 | 1.84 | 0.47 |
| Cr | 1 | 2.548 | 16.987 | 41.413 | 78.890 | 110 | 1.92 | 0.49 |
| Cr | 1 | 2.544 | 16.707 | 41.342 | 78.854 | 107 | 1.87 | 0.47 |
| Cr | 1 | 2.537 | 16.358 | 41.246 | 78.805 | 103 | 1.80 | 0.46 |
| Cr | 1 | 2.538 | 16.353 | 41.246 | 78.805 | 103 | 1.80 | 0.46 |
| Cr | 1 | 2.541 | 16.700 | 41.341 | 78.853 | 107 | 1.87 | 0.47 |
| Cr | 1 | 2.536 | 16.962 | 41.423 | 78.895 | 111 | 1.93 | 0.49 |
| Cr | 1 | 2.536 | 16.748 | 41.358 | 78.862 | 108 | 1.88 | 0.48 |
| Cr | 1 | 2.536 | 16.754 | 41.360 | 78.863 | 108 | 1.88 | 0.48 |
| Cr | 1 | 2.537 | 16.978 | 41.429 | 78.898 | 111 | 1.94 | 0.49 |
| Se | 1 | 2.568 | 13.244 | 40.377 | 78.362 | 101 | 0.77 | 0.19 |
| Se | 1 | 2.569 | 12.212 | 40.174 | 78.259 | 88 | 0.68 | 0.17 |
| Se | 1 | 2.568 | 12.191 | 40.170 | 78.257 | 88 | 0.67 | 0.17 |
| Se | 1 | 2.552 | 12.824 | 40.297 | 78.321 | 96 | 0.73 | 0.19 |
| Se | 1 | 2.551 | 12.814 | 40.294 | 78.320 | 96 | 0.73 | 0.18 |
| Se | 1 | 2.565 | 13.015 | 40.326 | 78.336 | 98 | 0.75 | 0.19 |
| Se | 1 | 2.566 | 13.011 | 40.326 | 78.336 | 98 | 0.75 | 0.19 |
| Se | 1 | 2.568 | 13.256 | 40.381 | 78.363 | 101 | 0.78 | 0.20 |
| Se | 1 | 2.546 | 13.621 | 40.557 | 78.454 | 113 | 0.86 | 0.22 |
| Se | 1 | 2.548 | 13.687 | 40.565 | 78.458 | 113 | 0.86 | 0.22 |
| Se | 1 | 2.547 | 13.104 | 40.424 | 78.386 | 104 | 0.80 | 0.20 |
| Se | 1 | 2.539 | 13.659 | 40.575 | 78.464 | 114 | 0.87 | 0.22 |
| Se | 1 | 2.576 | 11.998 | 40.118 | 78.230 | 85 | 0.65 | 0.16 |
| Se | 1 | 2.555 | 12.836 | 40.298 | 78.322 | 96 | 0.74 | 0.19 |
| Se | 1 | 2.555 | 12.822 | 40.296 | 78.321 | 96 | 0.73 | 0.18 |
| Se | 1 | 2.556 | 12.891 | 40.309 | 78.327 | 97 | 0.74 | 0.19 |
| Se | 1 | 2.555 | 12.891 | 40.309 | 78.327 | 97 | 0.74 | 0.19 |
| Se | 1 | 2.572 | 12.650 | 40.257 | 78.301 | 93 | 0.72 | 0.18 |
| Se | 1 | 2.573 | 12.616 | 40.249 | 78.297 | 93 | 0.71 | 0.18 |
| Se | 1 | 2.576 | 11.983 | 40.116 | 78.230 | 85 | 0.65 | 0.16 |
| Se | 1 | 2.555 | 13.156 | 40.438 | 78.393 | 105 | 0.80 | 0.20 |
| Se | 1 | 2.541 | 13.725 | 40.584 | 78.468 | 115 | 0.87 | 0.22 |
| Se | 1 | 2.540 | 13.033 | 40.436 | 78.393 | 105 | 0.80 | 0.20 |
| Se | 1 | 2.537 | 13.192 | 40.459 | 78.404 | 107 | 0.81 | 0.21 |
| Se | 1 | 2.557 | 12.649 | 40.280 | 78.313 | 95 | 0.73 | 0.18 |
| Se | 1 | 2.551 | 12.857 | 40.310 | 78.328 | 97 | 0.74 | 0.19 |
| Se | 1 | 2.550 | 12.835 | 40.306 | 78.326 | 97 | 0.74 | 0.19 |
| Se | 1 | 2.564 | 12.565 | 40.254 | 78.300 | 93 | 0.71 | 0.18 |
| Se | 1 | 2.562 | 12.578 | 40.257 | 78.301 | 94 | 0.72 | 0.18 |
| Se | 1 | 2.562 | 12.564 | 40.257 | 78.301 | 94 | 0.72 | 0.18 |
| Se | 1 | 2.561 | 12.490 | 40.242 | 78.293 | 93 | 0.71 | 0.18 |
| Se | 1 | 2.557 | 12.601 | 40.271 | 78.308 | 94 | 0.72 | 0.18 |
| Se | 1 | 2.536 | 13.759 | 40.596 | 78.474 | 115 | 0.88 | 0.22 |
| Se | 1 | 2.550 | 13.210 | 40.438 | 78.394 | 105 | 0.80 | 0.20 |
| Se | 1 | 2.536 | 13.870 | 40.621 | 78.487 | 117 | 0.89 | 0.23 |
| Se | 1 | 2.553 | 13.126 | 40.411 | 78.379 | 103 | 0.79 | 0.20 |
| Yb | 1 | 2.805 | 7.851 | 39.415 | 77.876 | 88 | 0.14 | 0.04 |
| Yb | 1 | 2.804 | 7.936 | 39.425 | 77.881 | 89 | 0.14 | 0.04 |
| Yb | 1 | 2.785 | 7.776 | 39.402 | 77.870 | 86 | 0.14 | 0.03 |
| Yb | 1 | 2.771 | 7.985 | 39.435 | 77.886 | 91 | 0.15 | 0.04 |
| Yb | 1 | 2.815 | 7.989 | 39.430 | 77.884 | 90 | 0.14 | 0.04 |
| Yb | 1 | 2.792 | 7.873 | 39.411 | 77.874 | 87 | 0.14 | 0.04 |
| U | 1 | 2.807 | 7.189 | 39.326 | 77.831 | 104 | not calculated | not calculated |
| U | 1 | 2.806 | 7.316 | 39.338 | 77.838 | 106 | not calculated | not calculated |
| U | 1 | 2.802 | 7.400 | 39.352 | 77.845 | 109 | not calculated | not calculated |
| U | 1 | 2.798 | 7.377 | 39.348 | 77.843 | 108 | not calculated | not calculated |
| U | 1 | 2.800 | 7.131 | 39.314 | 77.825 | 102 | not calculated | not calculated |
| U | 1 | 2.810 | 7.399 | 39.353 | 77.845 | 109 | not calculated | not calculated |

### Limits

As a test, six supercells were drawn from the harmonic phonons' own distribution of displacements, with zero-point motion. This is the rms force that the harmonic constants miss in them, as a share of the whole, at the first of 100, 300 and 600 K where it passes 40%. A large share need not shift an element's mean frequency much.

| T (K) | All atoms of F1 | Cr | Se | Yb | U |
| --- | --- | --- | --- | --- | --- |
| 600 | 39% | 37% | 38% | 43% | 43% |

The motion is harmonic, so the peaks are symmetric. These values have no error bar of their own. The potential has no spins, so magnetic order, its heat capacity and its coupling to the lattice are left out. For Yb in F1 43% of the rms force isn't harmonic at 600 K, so that element's motion is rough from there. No separate long-range electric term is added to the phonons, so the splitting of longitudinal from transverse optical modes is missing at Γ and rough near it.
